# Simulated properties of ErCrInO5, polymorph F1 (part 2 of 2)

The nominal charges in ErCrInO5 are Er +3, Cr +6, In +1 and O -2. A structure search gave the polymorphs and their orderings their names. “The learned potential” is the interatomic potential of that search. PET-MAD and PET-OMat are open learned potentials, and are named wherever they're used. These logs supplement a report on the compound, whose other calculations supply the inputs that aren't derived here.

F1-1, one ordering of polymorph F1, as relaxed in r²SCAN+rVV10 with no U, in fractional coordinates:
Pmc21; a 5.892, b 7.624, c 8.440, α 90.0, β 90.0, γ 90.0
Er 2b 0.500 0.359 0.166
Er 2b 0.500 0.074 0.847
Cr 4c 0.746 0.718 0.013
In 2a 0.000 0.119 0.155
In 2a 0.000 0.346 0.842
O 2b 0.500 0.876 0.080
O 2a 0.000 0.609 0.922
O 4c 0.269 0.851 0.812
O 2b 0.500 0.577 0.932
O 4c 0.261 0.417 0.684
O 2a 0.000 0.850 0.125
O 4c 0.753 0.223 0.991
Er has 6 or 8 O at 2.19–2.58 Å; Cr has 6 O at 1.77–2.03 Å; In has 5 or 6 O at 2.07–2.37 Å.
By those neighbours, the Er polyhedra share corners and edges with one another and form sheets; the Cr polyhedra share edges with one another and form chains; the In polyhedra share corners and edges with one another and form chains. All the bonds between cations and anions together form a three-dimensional network.

A calculation below may use another cell or other axes, or relax the structure again.

## Dopants and hydrogen in polymorph F1 of ErCrInO₅

### The set-up

A dopant is useful if it takes a site as an ion of another charge, and leaves its spare electron or hole in a band. For each of the crystal's ions, the ion of one charge more or less that is nearest to it in tabulated radius, from a list of common dopants, was tried where one was near enough. The table has no radius for In at +1, so the mean over that element's other charges stood in, and its dopants may fit poorly. Hydrogen, which gets into most crystals, was put between the sites.

The supercell of 64 atoms, the settings of VASP's r²SCAN+rVV10+U, the formation energy and the crystal's chemical potentials are those of the native point defects. There the perfect cell's energy was −956.7696 eV, and the band edges gave E_v = 4.530 eV and a gap of 1.15 eV.

### The dopants' chemical potentials

Each dopant is as rich as it can be without forming its pure element, or one of a few of its binaries with the crystal's elements. Unlike the crystal's own competing phases, these keep their calculated energies. Its other compounds weren't calculated, and any that form first would raise its formation energy, so these values favour dissolving it. The transition levels don't depend on that. A substitute was tried ionised and neutral, and with one more carrier if the neutral one kept its first, since two carriers together can be cheaper than one.

VASP's last line for each pure dopant is this, with the cell that it's for.

```
Zn2     1 F= -.17124987E+02 E0= -.17124525E+02  d E =-.922904E-03
Cd2     1 F= -.39438721E+02 E0= -.39436471E+02  d E =-.450003E-02
N8      1 F= -.71353963E+02 E0= -.71353963E+02  d E =-.110970E-37
F4      1 F= -.11426469E+02 E0= -.11426469E+02  d E =-.148604E-58
Zr2     1 F= -.45071006E+02 E0= -.45065775E+02  d E =-.104626E-01
Nb1     1 F= -.24539908E+02 E0= -.24535747E+02  d E =-.832239E-02
H2      1 F= -.68199768E+01 E0= -.68199768E+01  d E =-.303716E-40
```

So for each atom they have −8.5623 eV for Zn, −19.7182 eV for Cd, −8.9192 eV for N, −2.8566 eV for F, −22.5329 eV for Zr, −24.5357 eV for Nb and −3.4100 eV for H.

For the binaries it printed these.

```
Zn2O2       1 F= -.35275505E+02 E0= -.35275505E+02  d E =-.483123E-12
Cd1O1       1 F= -.28055230E+02 E0= -.28055229E+02  d E =-.118809E-05
Cr2N4       1 F= -.64011092E+02 E0= -.64011092E+02  d E =-.520504E-76
Cr1N1       1 F= -.24338404E+02 E0= -.24338228E+02  d E =-.351854E-03  mag=     2.9944
Cr6N3       1 F= -.10762573E+03 E0= -.10761711E+03  d E =-.172468E-01  mag=     8.5204
In2N2       1 F= -.62923246E+02 E0= -.62923244E+02  d E =-.312900E-05
Cr1F6       1 F= -.44526834E+02 E0= -.44526834E+02  d E =-.105060E-98
Cr2F6       1 F= -.69889376E+02 E0= -.69889376E+02  d E =-.107125E-12  mag=     6.0000
Cr4F10      1 F= -.12553647E+03 E0= -.12553647E+03  d E =-.196288E-63  mag=    14.0001
In4F4       1 F= -.11496905E+03 E0= -.11496905E+03  d E =-.631415E-12
In2F6       1 F= -.83757385E+02 E0= -.83757385E+02  d E =-.234754E-30
O8Zr4       1 F= -.18201697E+03 E0= -.18201697E+03  d E =-.101539E-54
Zr6O2       1 F= -.15929884E+03 E0= -.15929232E+03  d E =-.130520E-01
Nb4O10      1 F= -.19434357E+03 E0= -.19434357E+03  d E =-.700068E-46
Er6H18      1 F= -.28130576E+03 E0= -.28130576E+03  d E =-.258261E-14
Er1H2       1 F= -.42959302E+02 E0= -.42957068E+02  d E =-.446802E-02
H8O4        1 F= -.62948290E+02 E0= -.62948290E+02  d E =-.252771E-42
```

A binary D_m X_n with a formation energy ΔH from the pure elements allows at most Δμ(D) = (ΔH − n Δμ(X))/m.

| Binary | ΔH (eV for its formula) | Most Δμ of the dopant, Cr-rich (eV) | Most Δμ of the dopant, Cr-poor (eV) |
|---|---|---|---|
| ZnO | −3.40 | −3.32 | −3.32 |
| CdO | −2.66 | −2.58 | −2.58 |
| CrN₂ | −1.62 | 2.89 | 2.99 |
| CrN | −2.87 | 4.52 | 4.72 |
| Cr₂N | −1.86 | 12.93 | 13.33 |
| InN | −0.33 | 4.33 | 4.33 |
| CrF₆ | −14.84 | −1.24 | −1.21 |
| CrF₃ | −13.83 | −2.14 | −2.08 |
| Cr₂F₅ | −23.39 | −1.72 | −1.64 |
| InF | −3.67 | 0.99 | 0.99 |
| InF₃ | −11.09 | −2.14 | −2.14 |
| ZrO₂ | −11.62 | −11.46 | −11.46 |
| Zr₃O | −6.37 | −2.10 | −2.10 |
| Nb₂O₅ | −19.72 | −9.66 | −9.66 |
| ErH₃ | −2.99 | 2.45 | 2.38 |
| ErH₂ | −2.47 | 3.93 | 3.83 |
| H₂O | −3.24 | −1.58 | −1.58 |

The lowest limit counts, and the pure element's is 0.

| Dopant | Δμ, Cr-rich (eV) | Δμ, Cr-poor (eV) |
|---|---|---|
| Zn | −3.32, by ZnO | −3.32, by ZnO |
| Cd | −2.58, by CdO | −2.58, by CdO |
| N | 0.00, by N | 0.00, by N |
| Zr | −11.46, by ZrO₂ | −11.46, by ZrO₂ |
| Nb | −9.66, by Nb₂O₅ | −9.66, by Nb₂O₅ |
| H | −1.58, by H₂O | −1.58, by H₂O |

### Choosing each dopant's site

Each was first relaxed on every distinct site, neutral, in the potential PET-OMat, which returned these energies in eV. A star marks a relaxation that hadn't ended. An element's distinct sites are numbered, and so are the voids between the atoms, the widest first.

| Dopant | Sites |
|---|---|
| Zn-on-In substitute | In1 −452.982; In2 −452.967 |
| Cd-on-Er substitute | Er1 −444.024; Er2 −444.618 |
| N-on-O substitute | O1 −454.770; O2 −455.033; O3 −454.610; O4 −454.874; O5 −454.758; O6 −454.652; O7 −454.019 |
| F-on-O substitute | O1 −454.380; O2 −454.527; O3 −454.655; O4 −454.778; O5 −454.905; O6 −454.353; O7 −454.424 |
| Zr-on-Er substitute | Er1 −460.911; Er2 −460.755 |
| Nb-on-Cr substitute | Cr1 −462.096 |
| H interstitial | void 1 −456.562*; void 2 −456.785*; void 3 −460.357; void 4 −460.300; void 5 −460.048; void 6 −459.700; void 7 −459.799; void 8 −460.407 |

Together these 29 relaxations took 49 s of wall time on 60 CPU cores.

### The dopants, one by one

Each cell's orbitals, correction and error bar are found as for the native defects.

#### The Zn-on-In substitute, on site In1

##### Charge +1

VASP printed this energy after each step of the relaxation, in eV, and then these last iterations.

```
   1 F= -.94480335E+03 E0= -.94479975E+03  d E =-.720893E-02  mag=    14.0000
   1 F= -.94502734E+03 E0= -.94502257E+03  d E =-.945027E+03  mag=    13.9994
   2 F= -.94536813E+03 E0= -.94536772E+03  d E =-.945368E+03  mag=    14.0003
   3 F= -.94553196E+03 E0= -.94553196E+03  d E =-.945532E+03  mag=    14.0002
   4 F= -.94554076E+03 E0= -.94554076E+03  d E =-.945541E+03  mag=    14.0000
   5 F= -.94565216E+03 E0= -.94565216E+03  d E =-.945652E+03  mag=    14.0000
   6 F= -.94566256E+03 E0= -.94566256E+03  d E =-.945663E+03  mag=    14.0000
   7 F= -.94567082E+03 E0= -.94567082E+03  d E =-.945671E+03  mag=    14.0002
   8 F= -.94567238E+03 E0= -.94567238E+03  d E =-.945672E+03  mag=    14.0002
   9 F= -.94567363E+03 E0= -.94567363E+03  d E =-.945674E+03  mag=    14.0000
  10 F= -.94567415E+03 E0= -.94567415E+03  d E =-.945674E+03  mag=    14.0000
  11 F= -.94567494E+03 E0= -.94567494E+03  d E =-.945675E+03  mag=    14.0000
  12 F= -.94567492E+03 E0= -.94567492E+03  d E =-.945675E+03  mag=    13.9999
  13 F= -.94567543E+03 E0= -.94567543E+03  d E =-.945675E+03  mag=    14.0001
  14 F= -.94567658E+03 E0= -.94567658E+03  d E =-.945677E+03  mag=    14.0001
   1 F= -.94567709E+03 E0= -.94567709E+03  d E =-.994496E-35  mag=    14.0000

       N       E                     dE             d eps       ncg     rms          rms(c)
...
DAV:   2    -0.945716432188E+03    0.59369E-02   -0.25239E-01  2120   0.293E+00    0.129E+00
DAV:   3    -0.945685732621E+03    0.30700E-01   -0.23374E-02  2136   0.168E+00    0.748E-01
DAV:   4    -0.945675497615E+03    0.10235E-01   -0.40825E-02  2176   0.154E+00    0.311E-01
DAV:   5    -0.945677239479E+03   -0.17419E-02   -0.18484E-02  2080   0.667E-01    0.263E-01
DAV:   6    -0.945677160286E+03    0.79193E-04   -0.25465E-03  1680   0.276E-01    0.174E-01
DAV:   7    -0.945677093187E+03    0.67099E-04   -0.60746E-04   960   0.191E-01
   1 F= -.94567709E+03 E0= -.94567709E+03  d E =-.994496E-35  mag=    14.0000

  free  energy   TOTEN  =      -945.67709319 eV
  energy  without entropy=     -945.67709319  energy(sigma->0) =     -945.67709319
```

At this charge every ion could keep its nominal one. It started from the perfect crystal's positions, slightly shaken. In 16 steps F fell by 0.87 eV, E0 ended at −945.6771 eV, and the largest force ended at 0.055 eV/Å. The cell's moment is 14.00 μB, against 16.00 without the defect. The relaxation and the second sampling of k took 23 min of wall time on 16 CPU cores.

Its atoms are O 1 to 40, Cr 41 to 48, Zn 49, In 50 to 56 and Er 57 to 64. These are the relaxed atoms nearest to the defect, and any others that moved far, with the moments that VASP found in their spheres.

| Atom | From the defect (Å) | Offset x, y, z (Å) | Moved (Å) | Moment (μB) |
|---|---|---|---|---|
| Zn49 (the defect's) | 0.00 | 0.00 0.00 0.00 | 0.11 | 0.00 |
| O10 | 1.95 | 0.01 −1.94 −0.17 | 0.05 | 0.01 |
| O37 | 2.06 | 1.45 0.83 −1.20 | 0.08 | −0.01 |
| O19 | 2.07 | −1.44 0.84 −1.22 | 0.07 | −0.01 |
| O28 | 2.12 | −1.42 0.26 1.56 | 0.21 | −0.11 |
| O13 | 2.15 | 1.44 0.22 1.58 | 0.22 | −0.11 |
| In51 | 3.05 | 0.01 1.78 −2.48 | 0.07 | 0.03 |
| O35 | 3.26 | 0.01 2.21 2.39 | 0.10 | −0.03 |
| O1 | 3.47 | −2.93 −1.77 −0.54 | 0.03 | −0.04 |
| Cr42 | 3.48 | −1.48 −2.95 −1.10 | 0.05 | 1.95 |
| O21 | 3.48 | 2.95 −1.77 −0.54 | 0.03 | −0.04 |
| Cr45 | 3.48 | 1.49 −2.95 −1.10 | 0.04 | 1.95 |
| Er61 | 3.52 | −2.92 1.95 0.11 | 0.09 | 0.02 |
| Er57 | 3.53 | 2.94 1.95 0.11 | 0.10 | 0.02 |

VASP's levels round the last filled one were these, in eV.

```
 spin component 1
 k-point     1 :       0.2300    0.3120    0.2920
  band No.  band energies     occupation
    265       3.9216      1.00000
    266       3.9464      1.00000
    267       4.0010      1.00000
    268       4.0540      1.00000
    269       4.0959      1.00000
    270       4.1569      1.00000
    271       4.9161      0.00000
    272       4.9930      0.00000
    273       5.1189      0.00000
    274       5.1512      0.00000
    275       5.5535      0.00000
    276       5.6272      0.00000
 spin component 2
 k-point     1 :       0.2300    0.3120    0.2920
  band No.  band energies     occupation
    251       3.4008      1.00000
    252       3.4392      1.00000
    253       3.4600      1.00000
    254       3.5357      1.00000
    255       3.5649      1.00000
    256       3.6368      1.00000
    257       6.1111      0.00000
    258       6.1544      0.00000
    259       6.2922      0.00000
    260       6.3234      0.00000
    261       6.8390      0.00000
    262       6.9850      0.00000
```

The mean potential at the atoms differs from the perfect cell's so that +0.359 eV is added to each, and the perfect cell's highest filled level, 4.390 eV, is taken away. The shares are from VASP's projections on the atoms.

| Spin | Band | Level (eV) | Filling | Atoms spanned | Largest shares |
|---|---|---|---|---|---|
| up | 270 | 0.13 | 1.00 | 14.9 | Cr46 14%, Cr41 12%, Cr42 12% |
| up | 271 | 0.89 | 0.00 | 3.8 | Cr48 45%, Cr43 22%, O28 5% |
| up | 272 | 0.96 | 0.00 | 3.3 | Cr48 51%, Cr43 12%, O27 10% |
| up | 273 | 1.09 | 0.00 | 4.5 | Cr43 36%, Cr48 28%, O28 6% |
| up | 274 | 1.12 | 0.00 | 2.6 | Cr43 60%, O13 9%, Cr48 7% |
| down | 256 | −0.39 | 1.00 | 31.2 | O4 8%, O24 8%, O9 4% |
| down | 257 | 2.08 | 0.00 | 2.5 | Cr48 59%, Cr43 20%, O27 5% |

VASP's potentials at the atoms were these, in eV.

```
       1 -73.4429       2 -73.5658       3 -72.9942       4 -72.8100       5 -73.5658
       6 -73.4290       7 -73.4083       8 -73.0306       9 -73.3187      10 -73.0164
      11 -73.3306      12 -72.9892      13 -73.9552      14 -73.6077      15 -73.6125
      16 -73.4614      17 -73.0275      18 -73.0502      19 -72.8138      20 -73.0802
      21 -73.4432      22 -73.5831      23 -72.9666      24 -72.8146      25 -73.5579
      26 -73.5736      27 -73.7535      28 -73.9932      29 -73.3196      30 -73.3257
      31 -73.3188      32 -73.0008      33 -73.0002      34 -73.3992      35 -73.9163
      36 -73.5794      37 -72.8168      38 -73.0766      39 -73.0399      40 -73.0530
      41-157.5095      42-157.4856      43-159.1195      44-157.6235      45-157.4873
      46-157.5056      47-157.6321      48-159.1854      49 -37.8163      50-100.2820
      51-100.1838      52-100.3010      53-100.1083      54-100.2907      55-100.2594
      56-100.1320      57 -35.4926      58 -35.6659      59 -35.8871      60 -35.5534
      61 -35.4925      62 -35.6853      63 -35.8580      64 -35.5494
```

Cr48, 3.6 Å away, lies 1.6 V from the far atoms' median, and its moment has gone from 1.95 to 1.22 μB, so it holds a carrier. So the alignment leaves out O27. Cr43, 3.6 Å away, lies 1.6 V from the far atoms' median, and its moment has gone from 1.95 to 1.20 μB, so it holds a carrier. So the alignment leaves out O14.

The point-charge model gives +0.128 eV for the images. Beyond 4.82 Å the 16 remaining far atoms' potentials differ from the model's by +0.320 V, with a scatter of 0.070 V. So E_corr = 0.128 − (+1)(0.320) = −0.192 eV.

E_defect − E_perfect = −945.6771 − (−956.7696) = 11.092 eV.

With the second sampling of k the same atoms gave this.

```
   1 F= -.94571812E+03 E0= -.94571812E+03  d E =-.629113E-63  mag=    14.0000
```

There the difference is −945.7181 − (−956.8198) = 11.102 eV. The error bar is √(0.009² + 0.070² + 0.001²), which is rounded to 0.07 eV.

Against the pure elements, with E_F = 0, E_f = 11.092 + (−0.192) + (−22.216) − (−8.562) + (+1)(4.530) = 1.78 ± 0.07 eV. It becomes 1.78 + (−4.66) − (−3.32) = 0.44 eV when Cr-rich and 1.78 + (−4.66) − (−3.32) = 0.44 eV when Cr-poor.

##### Charge 0

VASP printed this energy after each step of the relaxation, in eV, and then these last iterations.

```
   1 F= -.94040848E+03 E0= -.94040669E+03  d E =-.357144E-02  mag=    14.9993
   1 F= -.94092548E+03 E0= -.94092548E+03  d E =-.940925E+03  mag=    15.0000
   2 F= -.94109437E+03 E0= -.94109437E+03  d E =-.941094E+03  mag=    15.0000
   3 F= -.94117911E+03 E0= -.94117911E+03  d E =-.941179E+03  mag=    15.0000
   4 F= -.94121468E+03 E0= -.94121468E+03  d E =-.941215E+03  mag=    15.0000
   5 F= -.94123283E+03 E0= -.94123283E+03  d E =-.941233E+03  mag=    15.0000
   6 F= -.94124243E+03 E0= -.94124243E+03  d E =-.941242E+03  mag=    15.0000
   7 F= -.94125008E+03 E0= -.94125008E+03  d E =-.941250E+03  mag=    15.0000
   8 F= -.94125523E+03 E0= -.94125523E+03  d E =-.941255E+03  mag=    15.0000
   9 F= -.94125903E+03 E0= -.94125903E+03  d E =-.941259E+03  mag=    15.0000
  10 F= -.94126045E+03 E0= -.94126045E+03  d E =-.941260E+03  mag=    15.0000
  11 F= -.94126097E+03 E0= -.94126097E+03  d E =-.941261E+03  mag=    15.0000
  12 F= -.94126083E+03 E0= -.94126083E+03  d E =-.941261E+03  mag=    15.0000
  13 F= -.94126130E+03 E0= -.94126130E+03  d E =-.941261E+03  mag=    15.0000
  14 F= -.94126137E+03 E0= -.94126137E+03  d E =-.941261E+03  mag=    15.0000
  15 F= -.94126153E+03 E0= -.94126153E+03  d E =-.941262E+03  mag=    15.0000
  16 F= -.94126154E+03 E0= -.94126154E+03  d E =-.941262E+03  mag=    15.0000
   1 F= -.94126147E+03 E0= -.94126147E+03  d E =-.684336E-13  mag=    15.0000

       N       E                     dE             d eps       ncg     rms          rms(c)
...
DAV:   2    -0.941277157165E+03    0.16114E-02   -0.11032E-01  2120   0.188E+00    0.787E-01
DAV:   3    -0.941266928327E+03    0.10229E-01   -0.10171E-02  1872   0.882E-01    0.503E-01
DAV:   4    -0.941261673043E+03    0.52553E-02   -0.15865E-02  2080   0.871E-01    0.256E-01
DAV:   5    -0.941261847830E+03   -0.17479E-03   -0.71615E-03  2104   0.406E-01    0.197E-01
DAV:   6    -0.941261555317E+03    0.29251E-03   -0.17658E-03  1672   0.237E-01    0.106E-01
DAV:   7    -0.941261465945E+03    0.89373E-04   -0.22938E-04   696   0.172E-01
   1 F= -.94126147E+03 E0= -.94126147E+03  d E =-.684336E-13  mag=    15.0000

  free  energy   TOTEN  =      -941.26146594 eV
  energy  without entropy=     -941.26146594  energy(sigma->0) =     -941.26146594
```

It has 1 electron more than the nominal charges would give. It started from PET-OMat's structure, with the bonds round one or two ions bent to hold the extra charge, slightly shaken. In 18 steps F fell by 0.85 eV, E0 ended at −941.2615 eV, and the largest force ended at 0.044 eV/Å. The cell's moment is 15.00 μB, against 16.00 without the defect. The relaxation and the second sampling of k took 25 min of wall time on 16 CPU cores.

Its atoms are O 1 to 40, Cr 41 to 48, Zn 49, In 50 to 56 and Er 57 to 64. These are the relaxed atoms nearest to the defect, and any others that moved far, with the moments that VASP found in their spheres.

| Atom | From the defect (Å) | Offset x, y, z (Å) | Moved (Å) | Moment (μB) |
|---|---|---|---|---|
| Zn49 (the defect's) | 0.00 | 0.00 0.00 0.00 | 0.09 | 0.00 |
| O10 | 1.97 | 0.05 −1.96 −0.22 | 0.04 | 0.02 |
| O28 | 2.02 | −1.45 0.33 1.38 | 0.10 | −0.03 |
| O37 | 2.08 | 1.48 0.80 −1.22 | 0.12 | −0.01 |
| O19 | 2.11 | −1.42 0.82 −1.33 | 0.03 | 0.00 |
| O13 | 2.17 | 1.50 0.19 1.56 | 0.24 | −0.12 |
| In51 | 3.07 | 0.05 1.76 −2.52 | 0.08 | 0.03 |
| O35 | 3.25 | 0.10 2.21 2.38 | 0.13 | −0.05 |
| Er61 | 3.42 | −2.85 1.89 0.13 | 0.04 | 0.03 |
| O1 | 3.45 | −2.89 −1.79 −0.57 | 0.02 | −0.04 |
| Cr42 | 3.48 | −1.43 −2.96 −1.15 | 0.04 | 1.95 |
| Cr45 | 3.53 | 1.54 −2.97 −1.14 | 0.04 | 1.95 |
| O21 | 3.53 | 3.00 −1.78 −0.58 | 0.03 | −0.03 |
| Cr43 | 3.56 | 1.51 1.27 2.96 | 0.11 | 1.22 |

VASP's levels round the last filled one were these, in eV.

```
 spin component 1
 k-point     1 :       0.2300    0.3120    0.2920
  band No.  band energies     occupation
    266       3.9726      1.00000
    267       3.9901      1.00000
    268       4.0472      1.00000
    269       4.1029      1.00000
    270       4.1496      1.00000
    271       4.1764      1.00000
    272       5.0897      0.00000
    273       5.2402      0.00000
    274       5.5450      0.00000
    275       5.6126      0.00000
    276       5.6198      0.00000
    277       5.6552      0.00000
 spin component 2
 k-point     1 :       0.2300    0.3120    0.2920
  band No.  band energies     occupation
    251       3.3989      1.00000
    252       3.4585      1.00000
    253       3.5049      1.00000
    254       3.5876      1.00000
    255       3.6255      1.00000
    256       3.7551      1.00000
    257       6.3038      0.00000
    258       6.4289      0.00000
    259       6.9905      0.00000
    260       7.1507      0.00000
    261       7.1740      0.00000
    262       7.2241      0.00000
```

The mean potential at the atoms differs from the perfect cell's so that +0.301 eV is added to each, and the perfect cell's highest filled level, 4.390 eV, is taken away. The shares are from VASP's projections on the atoms.

| Spin | Band | Level (eV) | Filling | Atoms spanned | Largest shares |
|---|---|---|---|---|---|
| up | 271 | 0.09 | 1.00 | 9.9 | Cr48 26%, Cr45 10%, O28 8% |
| up | 272 | 1.00 | 0.00 | 2.4 | Cr43 63%, O13 10%, O14 4% |
| up | 273 | 1.15 | 0.00 | 2.4 | Cr43 63%, O13 9%, O14 8% |
| down | 256 | −0.33 | 1.00 | 18.9 | Zn49 11%, O19 10%, O28 9% |
| down | 257 | 2.22 | 0.00 | 1.6 | Cr43 78%, O13 7%, O5 3% |

E_defect − E_perfect = −941.2615 − (−956.7696) = 15.508 eV.

With the second sampling of k the same atoms gave this.

```
   1 F= -.94130340E+03 E0= -.94130340E+03  d E =-.111582E-33  mag=    15.0000
```

There the difference is −941.3034 − (−956.8198) = 15.516 eV. The error bar is √(0.008² + 0.001²), which is rounded to 0.01 eV.

Against the pure elements, with E_F = 0, E_f = 15.508 + (−22.216) − (−8.562) = 1.85 ± 0.01 eV. It becomes 1.85 + (−4.66) − (−3.32) = 0.52 eV when Cr-rich and 1.85 + (−4.66) − (−3.32) = 0.52 eV when Cr-poor.

##### Charge −1

VASP printed this energy after each step of the relaxation, in eV, and then these last iterations.

```
   1 F= -.93623257E+03 E0= -.93623257E+03  d E =-.679571E-27  mag=    15.9986
   1 F= -.93638182E+03 E0= -.93638182E+03  d E =-.936382E+03  mag=    16.0013
   2 F= -.93668160E+03 E0= -.93668160E+03  d E =-.936682E+03  mag=    15.9992
   3 F= -.93672257E+03 E0= -.93672257E+03  d E =-.936723E+03  mag=    16.0011
   4 F= -.93673929E+03 E0= -.93673929E+03  d E =-.936739E+03  mag=    15.9998
   5 F= -.93674769E+03 E0= -.93674769E+03  d E =-.936748E+03  mag=    15.9996
   6 F= -.93675247E+03 E0= -.93675247E+03  d E =-.936752E+03  mag=    16.0001
   7 F= -.93675591E+03 E0= -.93675591E+03  d E =-.936756E+03  mag=    16.0003
   8 F= -.93675796E+03 E0= -.93675796E+03  d E =-.936758E+03  mag=    16.0002
   9 F= -.93675877E+03 E0= -.93675877E+03  d E =-.936759E+03  mag=    16.0000
  10 F= -.93675975E+03 E0= -.93675975E+03  d E =-.936760E+03  mag=    16.0000
  11 F= -.93675987E+03 E0= -.93675987E+03  d E =-.936760E+03  mag=    16.0000
  12 F= -.93675950E+03 E0= -.93675950E+03  d E =-.936759E+03  mag=    16.0000
  13 F= -.93676008E+03 E0= -.93676008E+03  d E =-.936760E+03  mag=    16.0001
   1 F= -.93676009E+03 E0= -.93676009E+03  d E =-.158210E-17  mag=    16.0000

       N       E                     dE             d eps       ncg     rms          rms(c)
...
DAV:   4    -0.936759109693E+03    0.28072E-01   -0.38880E-02  2148   0.180E+00    0.371E-01
DAV:   5    -0.936760237842E+03   -0.11281E-02   -0.32647E-02  2248   0.792E-01    0.321E-01
DAV:   6    -0.936760394674E+03   -0.15683E-03   -0.47222E-03  1944   0.413E-01    0.222E-01
DAV:   7    -0.936760065165E+03    0.32951E-03   -0.16438E-03  1480   0.238E-01    0.170E-01
DAV:   8    -0.936760070280E+03   -0.51153E-05   -0.22978E-03  1464   0.226E-01    0.101E-01
DAV:   9    -0.936760094202E+03   -0.23922E-04   -0.32788E-04   752   0.155E-01
   1 F= -.93676009E+03 E0= -.93676009E+03  d E =-.158210E-17  mag=    16.0000

  free  energy   TOTEN  =      -936.76009420 eV
  energy  without entropy=     -936.76009420  energy(sigma->0) =     -936.76009420
```

It has 2 electrons more than the nominal charges would give. It started from the neutral state's atoms. In 15 steps F fell by 0.53 eV, E0 ended at −936.7601 eV, and the largest force ended at 0.066 eV/Å. The cell's moment is 16.00 μB, against 16.00 without the defect. The relaxation and the second sampling of k took 26 min of wall time on 16 CPU cores.

Its atoms are O 1 to 40, Cr 41 to 48, Zn 49, In 50 to 56 and Er 57 to 64. These are the relaxed atoms nearest to the defect, and any others that moved far, with the moments that VASP found in their spheres.

| Atom | From the defect (Å) | Offset x, y, z (Å) | Moved (Å) | Moment (μB) |
|---|---|---|---|---|
| Zn49 (the defect's) | 0.00 | 0.00 0.00 0.00 | 0.06 | 0.00 |
| O10 | 1.99 | 0.00 −1.97 −0.26 | 0.03 | 0.02 |
| O28 | 2.05 | −1.53 0.29 1.33 | 0.07 | −0.01 |
| O13 | 2.05 | 1.53 0.29 1.33 | 0.06 | −0.01 |
| O37 | 2.14 | 1.45 0.80 −1.35 | 0.05 | −0.01 |
| O19 | 2.15 | −1.46 0.80 −1.35 | 0.05 | −0.01 |
| In51 | 3.11 | 0.00 1.75 −2.57 | 0.08 | 0.02 |
| O35 | 3.21 | 0.00 2.20 2.33 | 0.11 | −0.07 |
| Er57 | 3.45 | 2.90 1.87 0.08 | 0.05 | 0.03 |
| Er61 | 3.45 | −2.90 1.87 0.08 | 0.05 | 0.03 |
| O21 | 3.51 | 2.95 −1.80 −0.62 | 0.01 | −0.03 |
| O1 | 3.51 | −2.95 −1.80 −0.62 | 0.01 | −0.03 |
| Cr45 | 3.54 | 1.49 −2.98 −1.20 | 0.02 | 1.96 |
| Cr42 | 3.54 | −1.49 −2.98 −1.20 | 0.02 | 1.96 |

VASP's levels round the last filled one were these, in eV.

```
 spin component 1
 k-point     1 :       0.2300    0.3120    0.2920
  band No.  band energies     occupation
    267       3.9999      1.00000
    268       4.0548      1.00000
    269       4.1147      1.00000
    270       4.1432      1.00000
    271       4.1471      1.00000
    272       4.2358      1.00000
    273       5.4970      0.00000
    274       5.5923      0.00000
    275       5.6051      0.00000
    276       5.6124      0.00000
    277       5.6438      0.00000
    278       5.7311      0.00000
 spin component 2
 k-point     1 :       0.2300    0.3120    0.2920
  band No.  band energies     occupation
    251       3.4469      1.00000
    252       3.4947      1.00000
    253       3.5286      1.00000
    254       3.6565      1.00000
    255       3.6777      1.00000
    256       3.8837      1.00000
    257       7.1218      0.00000
    258       7.1457      0.00000
    259       7.1658      0.00000
    260       7.1682      0.00000
    261       7.2397      0.00000
    262       7.3416      0.00000
```

The mean potential at the atoms differs from the perfect cell's so that +0.245 eV is added to each, and the perfect cell's highest filled level, 4.390 eV, is taken away. The shares are from VASP's projections on the atoms.

| Spin | Band | Level (eV) | Filling | Atoms spanned | Largest shares |
|---|---|---|---|---|---|
| up | 272 | 0.09 | 1.00 | 10.2 | Cr43 20%, Cr48 19%, O13 9% |
| up | 273 | 1.35 | 0.00 | 13.2 | Cr46 11%, Cr47 11%, Cr41 10% |
| down | 256 | −0.26 | 1.00 | 11.8 | Zn49 16%, O37 13%, O19 13% |
| down | 257 | 2.98 | 0.00 | 6.1 | Cr46 27%, Cr41 27%, Cr44 8% |

VASP's potentials at the atoms were these, in eV.

```
       1 -73.5449       2 -73.6100       3 -73.0386       4 -72.7958       5 -72.8240
       6 -73.4751       7 -73.3983       8 -73.0575       9 -73.3623      10 -73.0534
      11 -73.3944      12 -73.0317      13 -72.8287      14 -73.1789      15 -73.6483
      16 -73.3817      17 -73.0740      18 -73.1363      19 -72.6987      20 -73.0975
      21 -73.5489      22 -73.6271      23 -73.0185      24 -72.8036      25 -72.8242
      26 -73.5093      27 -73.1971      28 -72.8449      29 -73.3902      30 -73.4219
      31 -73.3633      32 -73.0433      33 -73.0485      34 -73.3928      35 -73.6640
      36 -73.3729      37 -72.7029      38 -73.0897      39 -73.0796      40 -73.1333
      41-157.5462      42-157.5189      43-157.4917      44-157.5386      45-157.5196
      46-157.5441      47-157.5352      48-157.5061      49 -37.5784      50-100.4005
      51-100.1947      52-100.3999      53-100.2679      54-100.2607      55-100.4082
      56-100.2584      57 -35.4250      58 -35.7658      59 -35.8234      60 -35.5058
      61 -35.4213      62 -35.7676      63 -35.8219      64 -35.5063
```

The point-charge model gives +0.128 eV for the images. Beyond 4.82 Å the 20 far atoms' potentials differ from the model's by +0.221 V, with a scatter of 0.071 V. So E_corr = 0.128 − (−1)(0.221) = +0.349 eV.

E_defect − E_perfect = −936.7601 − (−956.7696) = 20.009 eV.

With the second sampling of k the same atoms gave this.

```
   1 F= -.93680822E+03 E0= -.93680822E+03  d E =-.479902E-44  mag=    16.0000
```

There the difference is −936.8082 − (−956.8198) = 20.012 eV. The error bar is √(0.002² + 0.071² + 0.001²), which is rounded to 0.07 eV.

Against the pure elements, with E_F = 0, E_f = 20.009 + (0.349) + (−22.216) − (−8.562) + (−1)(4.530) = 2.18 ± 0.07 eV. It becomes 2.18 + (−4.66) − (−3.32) = 0.84 eV when Cr-rich and 2.18 + (−4.66) − (−3.32) = 0.84 eV when Cr-poor.

##### Its transition levels

Its lowest states cross where E_F = (1.85 − (1.78))/1 = 0.08 eV, from +1 to 0 and E_F = (2.18 − (1.85))/1 = 0.32 eV, from 0 to −1.

#### The Cd-on-Er substitute, on site Er2

##### Charge +1, started with one In oxidised by two

VASP printed this energy after each step of the relaxation, in eV, and then these last iterations.

```
   1 F= -.93746694E+03 E0= -.93746356E+03  d E =-.675748E-02  mag=    14.0002
   1 F= -.93902724E+03 E0= -.93902208E+03  d E =-.939027E+03  mag=    13.9981
   2 F= -.93914929E+03 E0= -.93914474E+03  d E =-.939149E+03  mag=    14.0004
   3 F= -.93925154E+03 E0= -.93924949E+03  d E =-.939252E+03  mag=    14.0005
   4 F= -.93927180E+03 E0= -.93927172E+03  d E =-.939272E+03  mag=    14.0000
   5 F= -.93928945E+03 E0= -.93928945E+03  d E =-.939289E+03  mag=    13.9998
   6 F= -.93930147E+03 E0= -.93930147E+03  d E =-.939301E+03  mag=    14.0001
   7 F= -.93862644E+03 E0= -.93862644E+03  d E =-.938626E+03  mag=    14.0001
   8 F= -.93933125E+03 E0= -.93933125E+03  d E =-.939331E+03  mag=    13.9991
   9 F= -.93925443E+03 E0= -.93925443E+03  d E =-.939254E+03  mag=    13.9996
  10 F= -.93938232E+03 E0= -.93938232E+03  d E =-.939382E+03  mag=    14.0002
  11 F= -.93940119E+03 E0= -.93940119E+03  d E =-.939401E+03  mag=    14.0008
  12 F= -.93941324E+03 E0= -.93941324E+03  d E =-.939413E+03  mag=    14.0014
  13 F= -.93941972E+03 E0= -.93941972E+03  d E =-.939420E+03  mag=    13.9997
  14 F= -.93942216E+03 E0= -.93942216E+03  d E =-.939422E+03  mag=    14.0002
  15 F= -.93942303E+03 E0= -.93942303E+03  d E =-.939423E+03  mag=    14.0004
  16 F= -.93942390E+03 E0= -.93942390E+03  d E =-.939424E+03  mag=    13.9998
  17 F= -.93942295E+03 E0= -.93942295E+03  d E =-.939423E+03  mag=    13.9999
  18 F= -.93942418E+03 E0= -.93942418E+03  d E =-.939424E+03  mag=    13.9998
   1 F= -.93942480E+03 E0= -.93942480E+03  d E =-.371860E-99  mag=    14.0000

       N       E                     dE             d eps       ncg     rms          rms(c)
...
DAV:   3    -0.939464922991E+03    0.38999E-01   -0.35934E-02  2200   0.146E+00    0.131E+00
DAV:   4    -0.939422644396E+03    0.42279E-01   -0.73727E-02  2192   0.200E+00    0.516E-01
DAV:   5    -0.939424980659E+03   -0.23363E-02   -0.43008E-02  2200   0.808E-01    0.418E-01
DAV:   6    -0.939424983576E+03   -0.29171E-05   -0.58021E-03  2000   0.383E-01    0.285E-01
DAV:   7    -0.939424808495E+03    0.17508E-03   -0.20721E-03  1672   0.236E-01    0.212E-01
DAV:   8    -0.939424800525E+03    0.79698E-05   -0.90588E-04  1120   0.199E-01
   1 F= -.93942480E+03 E0= -.93942480E+03  d E =-.371860E-99  mag=    14.0000

  free  energy   TOTEN  =      -939.42480052 eV
  energy  without entropy=     -939.42480052  energy(sigma->0) =     -939.42480052
```

It has 2 holes more than the nominal charges would give. It started from the atoms of charge 0, with that cation's neighbours drawn in. In 20 steps F fell by 1.96 eV, E0 ended at −939.4248 eV, and the largest force ended at 0.073 eV/Å. The cell's moment is 14.00 μB, against 16.00 without the defect. The relaxation and the second sampling of k took 51 min of wall time on 16 CPU cores.

Its atoms are O 1 to 40, Cr 41 to 48, Cd 49, In 50 to 57 and Er 58 to 64. These are the relaxed atoms nearest to the defect, and any others that moved far, with the moments that VASP found in their spheres.

| Atom | From the defect (Å) | Offset x, y, z (Å) | Moved (Å) | Moment (μB) |
|---|---|---|---|---|
| Cd49 (the defect's) | 0.00 | 0.00 0.00 0.00 | 0.08 | 0.00 |
| O37 | 2.24 | −1.50 1.16 1.20 | 0.09 | −0.01 |
| O12 | 2.28 | −1.31 −1.84 −0.32 | 0.09 | −0.03 |
| O39 | 2.29 | 1.53 1.15 1.25 | 0.11 | −0.01 |
| O3 | 2.31 | 1.45 −1.79 −0.17 | 0.19 | −0.09 |
| O26 | 2.34 | 0.00 0.35 −2.31 | 0.04 | −0.05 |
| O21 | 2.64 | 0.02 −1.68 2.03 | 0.16 | −0.02 |
| O27 | 3.30 | 1.45 2.58 −1.45 | 0.06 | −0.09 |
| O34 | 3.35 | −1.47 2.62 −1.49 | 0.12 | −0.11 |
| Er58 | 3.37 | 0.00 2.19 2.57 | 0.09 | 0.02 |
| Cr46 | 3.41 | 1.43 −2.78 1.35 | 0.03 | 1.23 |
| Cr45 | 3.41 | −1.44 −2.77 1.38 | 0.04 | 1.95 |
| Cr47 | 3.53 | −1.41 1.49 −2.87 | 0.03 | 1.96 |
| In51 | 3.53 | −2.91 1.99 −0.10 | 0.03 | 0.02 |

VASP's levels round the last filled one were these, in eV.

```
 spin component 1
 k-point     1 :       0.2300    0.3120    0.2920
  band No.  band energies     occupation
    267       4.0848      1.00000
    268       4.1230      1.00000
    269       4.1758      1.00000
    270       4.2110      1.00000
    271       4.2845      1.00000
    272       4.3353      1.00000
    273       5.0862      0.00000
    274       5.1334      0.00000
    275       5.1823      0.00000
    276       5.2730      0.00000
    277       5.7342      0.00000
    278       5.8206      0.00000
 spin component 2
 k-point     1 :       0.2300    0.3120    0.2920
  band No.  band energies     occupation
    253       3.5629      1.00000
    254       3.5882      1.00000
    255       3.6215      1.00000
    256       3.6724      1.00000
    257       3.7390      1.00000
    258       3.8382      1.00000
    259       6.2958      0.00000
    260       6.3103      0.00000
    261       6.4168      0.00000
    262       6.4825      0.00000
    263       7.1114      0.00000
    264       7.1600      0.00000
```

The mean potential at the atoms differs from the perfect cell's so that +0.186 eV is added to each, and the perfect cell's highest filled level, 4.390 eV, is taken away. The shares are from VASP's projections on the atoms.

| Spin | Band | Level (eV) | Filling | Atoms spanned | Largest shares |
|---|---|---|---|---|---|
| up | 272 | 0.13 | 1.00 | 12.6 | Cr48 16%, Cr47 13%, Cr42 11% |
| up | 273 | 0.88 | 0.00 | 2.6 | Cr44 61%, O8 7%, O7 6% |
| up | 274 | 0.93 | 0.00 | 2.8 | Cr46 59%, O3 7%, O29 6% |
| up | 275 | 0.98 | 0.00 | 3.9 | Cr46 45%, Cr44 21%, O29 7% |
| up | 276 | 1.07 | 0.00 | 4.1 | Cr44 43%, Cr46 22%, O7 8% |
| down | 258 | −0.37 | 1.00 | 30 | O25 10%, O37 5%, O24 5% |
| down | 259 | 2.09 | 0.00 | 2.7 | Cr44 55%, Cr46 24%, O8 3% |

VASP's potentials at the atoms were these, in eV.

```
       1 -73.1643       2 -73.4126       3 -73.6473       4 -73.3051       5 -73.3930
       6 -73.3067       7 -73.8241       8 -73.5330       9 -73.0971      10 -73.2060
      11 -73.1837      12 -72.8331      13 -72.8111      14 -73.2015      15 -73.6045
      16 -73.2747      17 -72.8075      18 -72.9891      19 -72.7937      20 -72.9040
      21 -73.3882      22 -73.3900      23 -72.7855      24 -72.6845      25 -72.6041
      26 -73.4250      27 -73.1047      28 -72.7870      29 -73.7615      30 -73.3473
      31 -73.0879      32 -72.8471      33 -72.9132      34 -73.2083      35 -73.3911
      36 -73.2597      37 -72.8193      38 -72.9117      39 -72.9295      40 -72.9163
      41-157.3585      42-157.2983      43-157.4580      44-158.9678      45-157.3939
      46-158.9570      47-157.3384      48-157.2724      49 -40.3384      50-100.1818
      51 -99.9639      52-100.2038      53-100.0204      54-100.0154      55 -99.9032
      56-100.1041      57-100.0936      58 -35.2799      59 -35.3980      60 -35.6087
      61 -35.4699      62 -35.2404      63 -35.4311      64 -35.1554
```

Cr44, 5.5 Å away, lies 1.6 V from the far atoms' median, and its moment has gone from 1.95 to 1.22 μB, so it holds a carrier. So the alignment leaves out O5, O6, O7, O15 and Cr44. Cr46, 3.4 Å away, lies 1.6 V from the far atoms' median, and its moment has gone from 1.95 to 1.23 μB, so it holds a carrier. So the alignment leaves out O29.

The point-charge model gives +0.128 eV for the images. Beyond 4.82 Å the 17 remaining far atoms' potentials differ from the model's by +0.089 V, with a scatter of 0.080 V. So E_corr = 0.128 − (+1)(0.089) = +0.039 eV.

E_defect − E_perfect = −939.4248 − (−956.7696) = 17.345 eV.

With the second sampling of k the same atoms gave this.

```
   1 F= -.93946700E+03 E0= -.93946700E+03  d E =-.922921E-13  mag=    14.0000
```

There the difference is −939.4670 − (−956.8198) = 17.353 eV. The error bar is √(0.008² + 0.080² + 0.001²), which is rounded to 0.08 eV.

Against the pure elements, with E_F = 0, E_f = 17.345 + (0.039) + (−33.664) − (−19.718) + (+1)(4.530) = 7.97 ± 0.08 eV. It becomes 7.97 + (−10.33) − (−2.58) = 0.22 eV when Cr-rich and 7.97 + (−10.14) − (−2.58) = 0.41 eV when Cr-poor.

##### Charge 0

VASP printed this energy after each step of the relaxation, in eV, and then these last iterations.

```
   1 F= -.93429748E+03 E0= -.93429748E+03  d E =-.355411E-78  mag=    14.9999
   1 F= -.93473314E+03 E0= -.93473314E+03  d E =-.934733E+03  mag=    15.0000
   2 F= -.93483675E+03 E0= -.93483675E+03  d E =-.934837E+03  mag=    15.0000
   3 F= -.93487169E+03 E0= -.93487169E+03  d E =-.934872E+03  mag=    15.0000
   4 F= -.93488362E+03 E0= -.93488362E+03  d E =-.934884E+03  mag=    15.0000
   5 F= -.93488743E+03 E0= -.93488743E+03  d E =-.934887E+03  mag=    15.0000
   6 F= -.93488993E+03 E0= -.93488993E+03  d E =-.934890E+03  mag=    15.0000
   7 F= -.93489065E+03 E0= -.93489065E+03  d E =-.934891E+03  mag=    15.0000
   8 F= -.93489091E+03 E0= -.93489091E+03  d E =-.934891E+03  mag=    15.0000
   9 F= -.93489120E+03 E0= -.93489120E+03  d E =-.934891E+03  mag=    15.0000
  10 F= -.93489151E+03 E0= -.93489151E+03  d E =-.934892E+03  mag=    15.0000
  11 F= -.93489157E+03 E0= -.93489157E+03  d E =-.934892E+03  mag=    15.0000
   1 F= -.93489163E+03 E0= -.93489163E+03  d E =-.871134E-28  mag=    15.0000

       N       E                     dE             d eps       ncg     rms          rms(c)
...
DAV:   2    -0.934902018458E+03    0.11980E-02   -0.74305E-02  2112   0.169E+00    0.737E-01
DAV:   3    -0.934897959724E+03    0.40587E-02   -0.58419E-03  2152   0.582E-01    0.557E-01
DAV:   4    -0.934892407691E+03    0.55520E-02   -0.60655E-03  1944   0.707E-01    0.308E-01
DAV:   5    -0.934891623817E+03    0.78387E-03   -0.71504E-03  2240   0.489E-01    0.203E-01
DAV:   6    -0.934891722036E+03   -0.98219E-04   -0.15821E-03  1288   0.232E-01    0.149E-01
DAV:   7    -0.934891630502E+03    0.91533E-04   -0.20316E-04   696   0.163E-01
   1 F= -.93489163E+03 E0= -.93489163E+03  d E =-.871134E-28  mag=    15.0000

  free  energy   TOTEN  =      -934.89163050 eV
  energy  without entropy=     -934.89163050  energy(sigma->0) =     -934.89163050
```

It has 1 hole more than the nominal charges would give. It started from PET-OMat's structure, with the bonds round one or two ions bent to hold the extra charge, slightly shaken. In 13 steps F fell by 0.59 eV, E0 ended at −934.8916 eV, and the largest force ended at 0.068 eV/Å. The cell's moment is 15.00 μB, against 16.00 without the defect. The relaxation and the second sampling of k took 19 min of wall time on 16 CPU cores.

Its atoms are O 1 to 40, Cr 41 to 48, Cd 49, In 50 to 57 and Er 58 to 64. These are the relaxed atoms nearest to the defect, and any others that moved far, with the moments that VASP found in their spheres.

| Atom | From the defect (Å) | Offset x, y, z (Å) | Moved (Å) | Moment (μB) |
|---|---|---|---|---|
| Cd49 (the defect's) | 0.00 | 0.00 0.00 0.00 | 0.07 | 0.00 |
| O37 | 2.25 | −1.49 1.15 1.23 | 0.09 | −0.01 |
| O39 | 2.26 | 1.53 1.13 1.21 | 0.06 | −0.01 |
| O12 | 2.27 | −1.29 −1.84 −0.30 | 0.09 | −0.02 |
| O26 | 2.33 | 0.03 0.34 −2.30 | 0.04 | −0.05 |
| O3 | 2.33 | 1.47 −1.81 −0.16 | 0.19 | −0.10 |
| O21 | 2.66 | 0.03 −1.70 2.05 | 0.17 | −0.02 |
| O34 | 3.28 | −1.40 2.59 −1.45 | 0.07 | −0.09 |
| O27 | 3.33 | 1.47 2.60 −1.45 | 0.09 | −0.09 |
| Er58 | 3.40 | 0.03 2.14 2.65 | 0.02 | 0.03 |
| Cr46 | 3.42 | 1.44 −2.79 1.35 | 0.04 | 1.24 |
| Cr45 | 3.42 | −1.43 −2.78 1.39 | 0.03 | 1.95 |
| In51 | 3.52 | −2.90 1.99 −0.09 | 0.03 | 0.03 |
| Cr47 | 3.52 | −1.41 1.50 −2.86 | 0.01 | 1.96 |

VASP's levels round the last filled one were these, in eV.

```
 spin component 1
 k-point     1 :       0.2300    0.3120    0.2920
  band No.  band energies     occupation
    268       4.1480      1.00000
    269       4.1731      1.00000
    270       4.2116      1.00000
    271       4.2741      1.00000
    272       4.3108      1.00000
    273       4.3490      1.00000
    274       5.1123      0.00000
    275       5.1823      0.00000
    276       5.7193      0.00000
    277       5.8154      0.00000
    278       5.8591      0.00000
    279       5.8827      0.00000
 spin component 2
 k-point     1 :       0.2300    0.3120    0.2920
  band No.  band energies     occupation
    253       3.5955      1.00000
    254       3.6284      1.00000
    255       3.6652      1.00000
    256       3.7088      1.00000
    257       3.7478      1.00000
    258       3.8980      1.00000
    259       6.3048      0.00000
    260       6.4368      0.00000
    261       7.1295      0.00000
    262       7.3416      0.00000
    263       7.3912      0.00000
    264       7.4078      0.00000
```

The mean potential at the atoms differs from the perfect cell's so that +0.124 eV is added to each, and the perfect cell's highest filled level, 4.390 eV, is taken away. The shares are from VASP's projections on the atoms.

| Spin | Band | Level (eV) | Filling | Atoms spanned | Largest shares |
|---|---|---|---|---|---|
| up | 273 | 0.08 | 1.00 | 16.3 | Cr47 14%, Cr48 13%, Cr44 9% |
| up | 274 | 0.85 | 0.00 | 2.3 | Cr46 64%, O3 8%, O29 7% |
| up | 275 | 0.92 | 0.00 | 2.2 | Cr46 65%, O29 11%, O3 7% |
| down | 258 | −0.37 | 1.00 | 31.2 | O25 8%, O5 6%, O24 6% |
| down | 259 | 2.04 | 0.00 | 1.6 | Cr46 79%, O3 6%, O29 3% |

E_defect − E_perfect = −934.8916 − (−956.7696) = 21.878 eV.

With the second sampling of k the same atoms gave this.

```
   1 F= -.93493609E+03 E0= -.93493609E+03  d E =-.202151E-38  mag=    15.0000
```

There the difference is −934.9361 − (−956.8198) = 21.884 eV. The error bar is √(0.006² + 0.000²), which is rounded to 0.01 eV.

Against the pure elements, with E_F = 0, E_f = 21.878 + (−33.664) − (−19.718) = 7.93 ± 0.01 eV. It becomes 7.93 + (−10.33) − (−2.58) = 0.18 eV when Cr-rich and 7.93 + (−10.14) − (−2.58) = 0.38 eV when Cr-poor.

##### Charge −1

VASP printed this energy after each step of the relaxation, in eV, and then these last iterations.

```
   1 F= -.92973667E+03 E0= -.92973667E+03  d E =-.421575E-58  mag=    15.9998
   1 F= -.92992767E+03 E0= -.92992767E+03  d E =-.929928E+03  mag=    15.9999
   2 F= -.93024421E+03 E0= -.93024421E+03  d E =-.930244E+03  mag=    15.9997
   3 F= -.93028125E+03 E0= -.93028125E+03  d E =-.930281E+03  mag=    16.0003
   4 F= -.93030702E+03 E0= -.93030702E+03  d E =-.930307E+03  mag=    16.0003
   5 F= -.93031069E+03 E0= -.93031069E+03  d E =-.930311E+03  mag=    16.0000
   6 F= -.93031439E+03 E0= -.93031439E+03  d E =-.930314E+03  mag=    15.9998
   7 F= -.93031547E+03 E0= -.93031547E+03  d E =-.930315E+03  mag=    16.0006
   8 F= -.93031585E+03 E0= -.93031585E+03  d E =-.930316E+03  mag=    16.0000
   9 F= -.93031599E+03 E0= -.93031599E+03  d E =-.930316E+03  mag=    16.0000
  10 F= -.93031617E+03 E0= -.93031617E+03  d E =-.930316E+03  mag=    16.0000
   1 F= -.93031626E+03 E0= -.93031626E+03  d E =-.198325E-32  mag=    16.0000
   1 F= -.93031587E+03 E0= -.93031587E+03  d E =-.334557E-32  mag=    16.0000

       N       E                     dE             d eps       ncg     rms          rms(c)
...
DAV:   4    -0.930314146644E+03    0.21847E-01   -0.59626E-02  2240   0.196E+00    0.377E-01
DAV:   5    -0.930316445470E+03   -0.22988E-02   -0.27291E-02  2096   0.727E-01    0.302E-01
DAV:   6    -0.930316027591E+03    0.41788E-03   -0.37216E-03  1920   0.310E-01    0.184E-01
DAV:   7    -0.930315745749E+03    0.28184E-03   -0.13776E-03  1216   0.215E-01    0.121E-01
DAV:   8    -0.930315861600E+03   -0.11585E-03   -0.20421E-03  1368   0.170E-01    0.796E-02
DAV:   9    -0.930315865100E+03   -0.34999E-05   -0.20150E-04   720   0.143E-01
   1 F= -.93031587E+03 E0= -.93031587E+03  d E =-.334557E-32  mag=    16.0000

  free  energy   TOTEN  =      -930.31586510 eV
  energy  without entropy=     -930.31586510  energy(sigma->0) =     -930.31586510
```

At this charge every ion could keep its nominal one. It started from the perfect crystal's positions, slightly shaken. In 13 steps F fell by 0.58 eV, E0 ended at −930.3159 eV, and the largest force ended at 0.059 eV/Å. The cell's moment is 16.00 μB, against 16.00 without the defect. The relaxation and the second sampling of k took 26 min of wall time on 16 CPU cores.

Its atoms are O 1 to 40, Cr 41 to 48, Cd 49, In 50 to 57 and Er 58 to 64. These are the relaxed atoms nearest to the defect, and any others that moved far, with the moments that VASP found in their spheres.

| Atom | From the defect (Å) | Offset x, y, z (Å) | Moved (Å) | Moment (μB) |
|---|---|---|---|---|
| Cd49 (the defect's) | 0.00 | 0.00 0.00 0.00 | 0.04 | 0.00 |
| O39 | 2.27 | 1.51 1.18 1.21 | 0.07 | −0.01 |
| O37 | 2.27 | −1.52 1.18 1.21 | 0.07 | −0.01 |
| O12 | 2.27 | −1.36 −1.80 −0.30 | 0.09 | −0.02 |
| O3 | 2.28 | 1.36 −1.80 −0.29 | 0.09 | −0.02 |
| O26 | 2.35 | 0.00 0.40 −2.31 | 0.05 | −0.05 |
| O21 | 2.63 | 0.00 −1.65 2.05 | 0.17 | −0.04 |
| O34 | 3.36 | −1.44 2.65 −1.46 | 0.09 | −0.09 |
| O27 | 3.36 | 1.44 2.65 −1.47 | 0.09 | −0.09 |
| Cr45 | 3.39 | −1.44 −2.74 1.38 | 0.03 | 1.95 |
| Cr46 | 3.39 | 1.44 −2.74 1.38 | 0.04 | 1.95 |
| Er58 | 3.41 | 0.00 2.17 2.63 | 0.02 | 0.03 |
| O36 | 3.56 | 2.94 0.56 −1.93 | 0.01 | 0.01 |
| Cr48 | 3.56 | 1.43 1.55 −2.87 | 0.02 | 1.96 |

VASP's levels round the last filled one were these, in eV.

```
 spin component 1
 k-point     1 :       0.2300    0.3120    0.2920
  band No.  band energies     occupation
    269       4.1683      1.00000
    270       4.2158      1.00000
    271       4.2844      1.00000
    272       4.3024      1.00000
    273       4.3277      1.00000
    274       4.3613      1.00000
    275       5.7091      0.00000
    276       5.8037      0.00000
    277       5.8198      0.00000
    278       5.8483      0.00000
    279       5.8799      0.00000
    280       5.9338      0.00000
 spin component 2
 k-point     1 :       0.2300    0.3120    0.2920
  band No.  band energies     occupation
    253       3.6016      1.00000
    254       3.6499      1.00000
    255       3.7163      1.00000
    256       3.7343      1.00000
    257       3.8454      1.00000
    258       3.9468      1.00000
    259       7.3267      0.00000
    260       7.3597      0.00000
    261       7.3778      0.00000
    262       7.4067      0.00000
    263       7.4628      0.00000
    264       7.5558      0.00000
```

The mean potential at the atoms differs from the perfect cell's so that +0.063 eV is added to each, and the perfect cell's highest filled level, 4.390 eV, is taken away. The shares are from VASP's projections on the atoms.

| Spin | Band | Level (eV) | Filling | Atoms spanned | Largest shares |
|---|---|---|---|---|---|
| up | 274 | 0.03 | 1.00 | 10.6 | Cr46 21%, Cr45 19%, O4 6% |
| up | 275 | 1.38 | 0.00 | 13.2 | Cr43 11%, Cr42 10%, Cr47 10% |
| down | 258 | −0.38 | 1.00 | 32.9 | O4 7%, O3 6%, O12 5% |
| down | 259 | 3.00 | 0.00 | 9.3 | Cr44 16%, Cr43 16%, Cr47 15% |

VASP's potentials at the atoms were these, in eV.

```
       1 -73.2240       2 -73.3786       3 -72.7992       4 -72.6097       5 -72.6252
       6 -73.3603       7 -73.1724       8 -72.8345       9 -73.1302      10 -73.2188
      11 -73.1262      12 -72.8060      13 -72.8278      14 -73.1718      15 -73.4073
      16 -73.2359      17 -72.8458      18 -72.9347      19 -72.8446      20 -72.9367
      21 -73.3260      22 -73.3822      23 -72.8435      24 -72.6509      25 -72.6528
      26 -73.4410      27 -73.1629      28 -72.8654      29 -73.0755      30 -73.2159
      31 -73.0725      32 -72.8531      33 -72.8421      34 -73.1673      35 -73.4101
      36 -73.2442      37 -72.8623      38 -72.9422      39 -72.8676      40 -72.9512
      41-157.2969      42-157.2893      43-157.3388      44-157.3426      45-157.2897
      46-157.2898      47-157.3147      48-157.3179      49 -40.3664      50-100.1588
      51 -99.9862      52-100.2011      53-100.0870      54-100.1627      55 -99.9925
      56-100.1978      57-100.0861      58 -35.2331      59 -35.5157      60 -35.6601
      61 -35.2145      62 -35.1796      63 -35.4833      64 -35.2573
```

The point-charge model gives +0.128 eV for the images. Beyond 4.82 Å the 23 far atoms' potentials differ from the model's by +0.008 V, with a scatter of 0.052 V. So E_corr = 0.128 − (−1)(0.008) = +0.136 eV.

E_defect − E_perfect = −930.3159 − (−956.7696) = 26.454 eV.

With the second sampling of k the same atoms gave this.

```
   1 F= -.93036482E+03 E0= -.93036482E+03  d E =-.210226E-14  mag=    16.0000
```

There the difference is −930.3648 − (−956.8198) = 26.455 eV. The error bar is √(0.001² + 0.052² + 0.001²), which is rounded to 0.05 eV.

Against the pure elements, with E_F = 0, E_f = 26.454 + (0.136) + (−33.664) − (−19.718) + (−1)(4.530) = 8.11 ± 0.05 eV. It becomes 8.11 + (−10.33) − (−2.58) = 0.36 eV when Cr-rich and 8.11 + (−10.14) − (−2.58) = 0.56 eV when Cr-poor.

##### Its transition levels

Its lowest states cross where E_F = (8.11 − (7.93))/1 = 0.18 eV, from 0 to −1.

#### The N-on-O substitute, on site O2

##### Charge +1, started with one In oxidised by two

VASP printed this energy after each step of the relaxation, in eV, and then these last iterations.

```
   1 F= -.95855170E+03 E0= -.95855170E+03  d E =-.140516E-18  mag=    14.0000
   1 F= -.96020522E+03 E0= -.96020522E+03  d E =-.960205E+03  mag=    14.0000
   2 F= -.96031495E+03 E0= -.96031495E+03  d E =-.960315E+03  mag=    14.0000
   3 F= -.96044833E+03 E0= -.96044833E+03  d E =-.960448E+03  mag=    14.0000
   4 F= -.96045218E+03 E0= -.96045218E+03  d E =-.960452E+03  mag=    14.0000
   5 F= -.96046034E+03 E0= -.96046034E+03  d E =-.960460E+03  mag=    14.0000
   6 F= -.96043557E+03 E0= -.96043557E+03  d E =-.960436E+03  mag=    14.0000
   7 F= -.96048793E+03 E0= -.96048793E+03  d E =-.960488E+03  mag=    14.0000
   8 F= -.96045869E+03 E0= -.96045869E+03  d E =-.960459E+03  mag=    14.0000
   9 F= -.96049546E+03 E0= -.96049546E+03  d E =-.960495E+03  mag=    14.0000
  10 F= -.96047309E+03 E0= -.96047309E+03  d E =-.960473E+03  mag=    14.0000
  11 F= -.96049176E+03 E0= -.96049176E+03  d E =-.960492E+03  mag=    14.0000
  12 F= -.96048090E+03 E0= -.96048090E+03  d E =-.960481E+03  mag=    14.0000
  13 F= -.96032981E+03 E0= -.96032981E+03  d E =-.960330E+03  mag=    14.0000
  14 F= -.96048187E+03 E0= -.96048187E+03  d E =-.960482E+03  mag=    14.0000
  15 F= -.96038465E+03 E0= -.96038465E+03  d E =-.960385E+03  mag=    14.0000
  16 F= -.96048520E+03 E0= -.96048520E+03  d E =-.960485E+03  mag=    14.0000
   1 F= -.96049018E+03 E0= -.96049018E+03  d E =-.753784-105  mag=    14.0000

       N       E                     dE             d eps       ncg     rms          rms(c)
DAV:   1    -0.960490134974E+03   -0.96049E+03   -0.61001E-04   672   0.221E-01    0.804E-02
DAV:   2    -0.960490161815E+03   -0.26841E-04   -0.27715E-04   640   0.145E-01    0.566E-02
DAV:   3    -0.960490181513E+03   -0.19698E-04   -0.20607E-04   592   0.129E-01
   1 F= -.96049018E+03 E0= -.96049018E+03  d E =-.753784-105  mag=    14.0000

  free  energy   TOTEN  =      -960.49018151 eV
  energy  without entropy=     -960.49018151  energy(sigma->0) =     -960.49018151
```

It has 2 holes more than the nominal charges would give. It started from the atoms of charge 0, with that cation's neighbours drawn in. In 18 steps F fell by 1.94 eV, E0 ended at −960.4902 eV, and the largest force ended at 0.227 eV/Å. The cell's moment is 14.00 μB, against 16.00 without the defect. The relaxation and the second sampling of k took 43 min of wall time on 16 CPU cores.

Its atoms are N 1, O 2 to 40, Cr 41 to 48, In 49 to 56 and Er 57 to 64. These are the relaxed atoms nearest to the defect, and any others that moved far, with the moments that VASP found in their spheres.

| Atom | From the defect (Å) | Offset x, y, z (Å) | Moved (Å) | Moment (μB) |
|---|---|---|---|---|
| N1 (the defect's) | 0.00 | 0.00 0.00 0.00 | 0.19 | −0.21 |
| Cr45 | 1.62 | 1.31 0.80 0.51 | 0.20 | 0.40 |
| Cr42 | 2.07 | −1.70 0.97 0.68 | 0.09 | 1.96 |
| In54 | 2.20 | −0.11 −2.03 −0.85 | 0.13 | 0.02 |
| O11 | 2.49 | −0.13 1.94 1.56 | 0.03 | 0.00 |
| O13 | 2.58 | 1.36 1.99 −0.92 | 0.16 | −0.01 |
| O10 | 2.58 | −1.58 −0.19 2.04 | 0.14 | −0.11 |
| O31 | 2.67 | 1.56 0.13 2.16 | 0.28 | −0.01 |
| O23 | 2.70 | −1.69 1.84 −1.03 | 0.11 | −0.02 |
| O5 | 2.72 | 2.72 −0.09 −0.04 | 0.12 | −0.02 |
| O15 | 2.93 | 1.43 −1.41 −2.13 | 0.04 | −0.09 |
| O27 | 3.01 | −1.62 −1.35 −2.14 | 0.06 | −0.10 |
| O24 | 3.10 | −3.09 −0.15 −0.02 | 0.02 | 0.04 |
| O18 | 3.20 | 1.35 −2.86 0.48 | 0.03 | 0.00 |

VASP's levels round the last filled one were these, in eV.

```
 spin component 1
 k-point     1 :       0.2300    0.3120    0.2920
  band No.  band energies     occupation
    265       4.2214      1.00000
    266       4.2450      1.00000
    267       4.2812      1.00000
    268       4.3606      1.00000
    269       4.4079      1.00000
    270       4.4359      1.00000
    271       5.5900      0.00000
    272       5.6706      0.00000
    273       5.8372      0.00000
    274       5.9128      0.00000
    275       5.9374      0.00000
    276       5.9616      0.00000
 spin component 2
 k-point     1 :       0.2300    0.3120    0.2920
  band No.  band energies     occupation
    251       3.6648      1.00000
    252       3.6727      1.00000
    253       3.7046      1.00000
    254       3.7710      1.00000
    255       3.8149      1.00000
    256       3.9438      1.00000
    257       5.9901      0.00000
    258       6.3137      0.00000
    259       6.8856      0.00000
    260       7.4331      0.00000
    261       7.4629      0.00000
    262       7.4872      0.00000
```

The mean potential at the atoms differs from the perfect cell's so that +0.042 eV is added to each, and the perfect cell's highest filled level, 4.390 eV, is taken away. The shares are from VASP's projections on the atoms.

| Spin | Band | Level (eV) | Filling | Atoms spanned | Largest shares |
|---|---|---|---|---|---|
| up | 270 | 0.09 | 1.00 | 11.1 | Cr41 21%, Cr42 13%, Cr44 11% |
| up | 271 | 1.24 | 0.00 | 2.4 | Cr45 63%, O5 7%, Cr42 6% |
| down | 256 | −0.40 | 1.00 | 25.1 | O24 12%, O25 7%, O6 5% |
| down | 257 | 1.64 | 0.00 | 1.7 | Cr45 76%, O5 6%, O13 6% |

VASP's potentials at the atoms were these, in eV.

```
       1 -66.4901       2 -73.5254       3 -73.3257       4 -72.8261       5 -73.9534
       6 -72.5661       7 -73.1447       8 -73.0313       9 -72.6462      10 -73.2179
      11 -73.1123      12 -72.9964      13 -73.3798      14 -72.6993      15 -73.0736
      16 -73.3126      17 -73.1581      18 -72.8215      19 -72.7783      20 -72.7609
      21 -72.9283      22 -72.8776      23 -73.0502      24 -72.5281      25 -72.5451
      26 -73.2479      27 -73.1202      28 -72.8060      29 -73.1243      30 -73.2451
      31 -73.1311      32 -72.6790      33 -72.7262      34 -73.0523      35 -73.2976
      36 -73.1934      37 -72.7652      38 -72.7765      39 -72.8325      40 -72.7159
      41-157.1982      42-157.2579      43-157.2716      44-157.2482      45-158.9258
      46-157.3156      47-157.2145      48-157.2841      49 -99.9825      50 -99.8367
      51 -99.9928      52 -99.8922      53 -99.9839      54-100.0665      55-100.1271
      56 -99.9006      57 -35.0795      58 -35.5541      59 -35.4340      60 -35.2997
      61 -35.3216      62 -35.4420      63 -35.3385      64 -35.0559
```

The point-charge model gives +0.128 eV for the images. Beyond 4.82 Å the 26 far atoms' potentials differ from the model's by −0.010 V, with a scatter of 0.063 V. So E_corr = 0.128 − (+1)(−0.010) = +0.138 eV.

E_defect − E_perfect = −960.4902 − (−956.7696) = −3.721 eV.

With the second sampling of k the same atoms gave this.

```
   1 F= -.96053440E+03 E0= -.96053440E+03  d E =-.606171E-17  mag=    14.0000
```

There the difference is −960.5344 − (−956.8198) = −3.715 eV. The error bar is √(0.006² + 0.063² + 0.011²), which is rounded to 0.07 eV.

Against the pure elements, with E_F = 0, E_f = −3.721 + (0.138) + (−5.676) − (−8.919) + (+1)(4.530) = 4.19 ± 0.07 eV. It becomes 4.19 + (−0.08) − (0.00) = 4.11 eV when Cr-rich and 4.19 + (−0.08) − (0.00) = 4.11 eV when Cr-poor.

##### Charge 0

VASP printed this energy after each step of the relaxation, in eV, and then these last iterations.

```
   1 F= -.95519987E+03 E0= -.95519987E+03  d E =-.246823E-25  mag=    14.9997
   1 F= -.95538900E+03 E0= -.95538900E+03  d E =-.955389E+03  mag=    15.0011
   2 F= -.95568822E+03 E0= -.95568822E+03  d E =-.955688E+03  mag=    14.9997
   3 F= -.95570058E+03 E0= -.95570058E+03  d E =-.955701E+03  mag=    14.9998
   4 F= -.95572606E+03 E0= -.95572606E+03  d E =-.955726E+03  mag=    15.0000
   5 F= -.95572887E+03 E0= -.95572887E+03  d E =-.955729E+03  mag=    14.9999
   6 F= -.95573229E+03 E0= -.95573229E+03  d E =-.955732E+03  mag=    15.0002
   7 F= -.95573400E+03 E0= -.95573400E+03  d E =-.955734E+03  mag=    15.0000
   8 F= -.95573494E+03 E0= -.95573494E+03  d E =-.955735E+03  mag=    14.9999
   9 F= -.95573511E+03 E0= -.95573511E+03  d E =-.955735E+03  mag=    15.0000
  10 F= -.95573568E+03 E0= -.95573568E+03  d E =-.955736E+03  mag=    14.9999
  11 F= -.95573613E+03 E0= -.95573613E+03  d E =-.955736E+03  mag=    15.0000
  12 F= -.95573634E+03 E0= -.95573634E+03  d E =-.955736E+03  mag=    15.0000
   1 F= -.95573620E+03 E0= -.95573620E+03  d E =-.345390E-24  mag=    15.0000

       N       E                     dE             d eps       ncg     rms          rms(c)
...
DAV:   4    -0.955735310910E+03    0.13826E-01   -0.28392E-02  2144   0.137E+00    0.312E-01
DAV:   5    -0.955736286697E+03   -0.97579E-03   -0.15073E-02  2184   0.515E-01    0.243E-01
DAV:   6    -0.955736295294E+03   -0.85972E-05   -0.19885E-03  1584   0.250E-01    0.187E-01
DAV:   7    -0.955736145855E+03    0.14944E-03   -0.62586E-04  1024   0.184E-01    0.126E-01
DAV:   8    -0.955736195682E+03   -0.49827E-04   -0.14833E-03  1160   0.159E-01    0.836E-02
DAV:   9    -0.955736202856E+03   -0.71740E-05   -0.17441E-04   600   0.127E-01
   1 F= -.95573620E+03 E0= -.95573620E+03  d E =-.345390E-24  mag=    15.0000

  free  energy   TOTEN  =      -955.73620286 eV
  energy  without entropy=     -955.73620286  energy(sigma->0) =     -955.73620286
```

It has 1 hole more than the nominal charges would give. It started from PET-OMat's structure, with the bonds round one or two ions bent to hold the extra charge, slightly shaken. In 14 steps F fell by 0.54 eV, E0 ended at −955.7362 eV, and the largest force ended at 0.081 eV/Å. The cell's moment is 15.00 μB, against 16.00 without the defect. The relaxation and the second sampling of k took 38 min of wall time on 16 CPU cores.

Its atoms are N 1, O 2 to 40, Cr 41 to 48, In 49 to 56 and Er 57 to 64. These are the relaxed atoms nearest to the defect, and any others that moved far, with the moments that VASP found in their spheres.

| Atom | From the defect (Å) | Offset x, y, z (Å) | Moved (Å) | Moment (μB) |
|---|---|---|---|---|
| N1 (the defect's) | 0.00 | 0.00 0.00 0.00 | 0.11 | −0.37 |
| Cr45 | 1.65 | 1.32 0.80 0.58 | 0.21 | 1.47 |
| Cr42 | 1.99 | −1.60 0.96 0.70 | 0.07 | 1.96 |
| In54 | 2.16 | −0.05 −2.02 −0.78 | 0.10 | 0.01 |
| O11 | 2.50 | −0.03 1.93 1.59 | 0.04 | 0.00 |
| O10 | 2.64 | −1.56 −0.13 2.12 | 0.04 | −0.12 |
| O13 | 2.66 | 1.53 1.91 −1.03 | 0.04 | 0.01 |
| O23 | 2.68 | −1.61 1.89 −1.00 | 0.05 | −0.02 |
| O31 | 2.73 | 1.59 −0.02 2.21 | 0.16 | 0.00 |
| O5 | 2.84 | 2.83 −0.13 0.02 | 0.08 | −0.01 |
| O15 | 2.93 | 1.50 −1.41 −2.08 | 0.01 | −0.09 |
| O27 | 2.95 | −1.56 −1.37 −2.10 | 0.04 | −0.10 |
| O24 | 3.02 | −3.01 −0.15 0.00 | 0.03 | 0.04 |
| In55 | 3.20 | −0.05 2.15 −2.37 | 0.05 | 0.01 |

VASP's levels round the last filled one were these, in eV.

```
 spin component 1
 k-point     1 :       0.2300    0.3120    0.2920
  band No.  band energies     occupation
    266       4.2358      1.00000
    267       4.2803      1.00000
    268       4.3507      1.00000
    269       4.3864      1.00000
    270       4.4061      1.00000
    271       4.4376      1.00000
    272       5.7329      0.00000
    273       5.8216      0.00000
    274       5.8831      0.00000
    275       5.9340      0.00000
    276       5.9470      0.00000
    277       6.0258      0.00000
 spin component 2
 k-point     1 :       0.2300    0.3120    0.2920
  band No.  band energies     occupation
    251       3.6694      1.00000
    252       3.7157      1.00000
    253       3.7527      1.00000
    254       3.7960      1.00000
    255       3.9144      1.00000
    256       3.9905      1.00000
    257       7.2874      0.00000
    258       7.4065      0.00000
    259       7.4241      0.00000
    260       7.4693      0.00000
    261       7.5364      0.00000
    262       7.5788      0.00000
```

The mean potential at the atoms differs from the perfect cell's so that −0.010 eV is added to each, and the perfect cell's highest filled level, 4.390 eV, is taken away. The shares are from VASP's projections on the atoms.

| Spin | Band | Level (eV) | Filling | Atoms spanned | Largest shares |
|---|---|---|---|---|---|
| up | 271 | 0.04 | 1.00 | 13.9 | Cr41 15%, Cr42 15%, Cr45 11% |
| up | 272 | 1.33 | 0.00 | 4.7 | Cr42 42%, Cr45 12%, O10 9% |
| down | 256 | −0.41 | 1.00 | 24.4 | O31 11%, O24 8%, N1 7% |
| down | 257 | 2.89 | 0.00 | 3.3 | Cr45 51%, Cr42 20%, Cr46 5% |

E_defect − E_perfect = −955.7362 − (−956.7696) = 1.033 eV.

With the second sampling of k the same atoms gave this.

```
   1 F= -.95578704E+03 E0= -.95578704E+03  d E =-.200666E-33  mag=    15.0000
```

There the difference is −955.7870 − (−956.8198) = 1.033 eV. The error bar is √(0.001² + 0.001²), which is rounded to 0.01 eV.

Against the pure elements, with E_F = 0, E_f = 1.033 + (−5.676) − (−8.919) = 4.28 ± 0.01 eV. It becomes 4.28 + (−0.08) − (0.00) = 4.20 eV when Cr-rich and 4.28 + (−0.08) − (0.00) = 4.20 eV when Cr-poor.

##### Charge −1

VASP printed this energy after each step of the relaxation, in eV, and then these last iterations.

```
   1 F= -.94995372E+03 E0= -.94995372E+03  d E =-.597471E-22  mag=    15.9993
   1 F= -.95018580E+03 E0= -.95018580E+03  d E =-.950186E+03  mag=    16.0000
   2 F= -.95034572E+03 E0= -.95034572E+03  d E =-.950346E+03  mag=    16.0000
   3 F= -.95037116E+03 E0= -.95037116E+03  d E =-.950371E+03  mag=    16.0000
   4 F= -.95038716E+03 E0= -.95038716E+03  d E =-.950387E+03  mag=    16.0000
   5 F= -.95039221E+03 E0= -.95039221E+03  d E =-.950392E+03  mag=    16.0000
   6 F= -.95039606E+03 E0= -.95039606E+03  d E =-.950396E+03  mag=    16.0000
   7 F= -.95039707E+03 E0= -.95039707E+03  d E =-.950397E+03  mag=    16.0000
   8 F= -.95039851E+03 E0= -.95039851E+03  d E =-.950399E+03  mag=    16.0000
   9 F= -.95039844E+03 E0= -.95039844E+03  d E =-.950398E+03  mag=    16.0000
  10 F= -.95039878E+03 E0= -.95039878E+03  d E =-.950399E+03  mag=    16.0000
   1 F= -.95039905E+03 E0= -.95039905E+03  d E =-.535584E-15  mag=    16.0000

       N       E                     dE             d eps       ncg     rms          rms(c)
...
DAV:   4    -0.950399701907E+03    0.15497E-01   -0.20321E-02  2128   0.119E+00    0.421E-01
DAV:   5    -0.950398900068E+03    0.80184E-03   -0.21317E-02  2224   0.730E-01    0.288E-01
DAV:   6    -0.950399145096E+03   -0.24503E-03   -0.47372E-03  2096   0.385E-01    0.210E-01
DAV:   7    -0.950398918665E+03    0.22643E-03   -0.46652E-04   880   0.182E-01    0.153E-01
DAV:   8    -0.950399060864E+03   -0.14220E-03   -0.40710E-03  1584   0.198E-01    0.101E-01
DAV:   9    -0.950399046761E+03    0.14103E-04   -0.24296E-04   672   0.156E-01
   1 F= -.95039905E+03 E0= -.95039905E+03  d E =-.535584E-15  mag=    16.0000

  free  energy   TOTEN  =      -950.39904676 eV
  energy  without entropy=     -950.39904676  energy(sigma->0) =     -950.39904676
```

At this charge every ion could keep its nominal one. It started from the perfect crystal's positions, slightly shaken. In 12 steps F fell by 0.45 eV, E0 ended at −950.3990 eV, and the largest force ended at 0.037 eV/Å. The cell's moment is 16.00 μB, against 16.00 without the defect. The relaxation and the second sampling of k took 24 min of wall time on 16 CPU cores.

Its atoms are N 1, O 2 to 40, Cr 41 to 48, In 49 to 56 and Er 57 to 64. These are the relaxed atoms nearest to the defect, and any others that moved far, with the moments that VASP found in their spheres.

| Atom | From the defect (Å) | Offset x, y, z (Å) | Moved (Å) | Moment (μB) |
|---|---|---|---|---|
| N1 (the defect's) | 0.00 | 0.00 0.00 0.00 | 0.09 | −0.28 |
| Cr45 | 1.81 | 1.44 0.88 0.66 | 0.06 | 2.05 |
| Cr42 | 1.82 | −1.45 0.87 0.67 | 0.05 | 2.04 |
| In54 | 2.10 | 0.00 −1.96 −0.76 | 0.01 | 0.03 |
| O11 | 2.52 | −0.01 1.93 1.62 | 0.04 | 0.02 |
| O23 | 2.69 | −1.59 1.91 −1.01 | 0.02 | −0.01 |
| O13 | 2.69 | 1.58 1.92 −1.01 | 0.03 | −0.01 |
| O10 | 2.77 | −1.63 −0.04 2.23 | 0.17 | −0.07 |
| O31 | 2.77 | 1.64 −0.02 2.24 | 0.19 | −0.06 |
| O5 | 2.94 | 2.94 −0.19 0.01 | 0.01 | 0.03 |
| O24 | 2.95 | −2.95 −0.19 0.01 | 0.01 | 0.03 |
| O15 | 2.98 | 1.57 −1.46 −2.08 | 0.04 | −0.09 |
| O27 | 2.99 | −1.57 −1.46 −2.08 | 0.03 | −0.09 |
| In55 | 3.16 | −0.01 2.12 −2.34 | 0.02 | 0.01 |

VASP's levels round the last filled one were these, in eV.

```
 spin component 1
 k-point     1 :       0.2300    0.3120    0.2920
  band No.  band energies     occupation
    267       4.3742      1.00000
    268       4.3948      1.00000
    269       4.4669      1.00000
    270       4.6223      1.00000
    271       4.6739      1.00000
    272       4.9097      1.00000
    273       5.7963      0.00000
    274       5.8599      0.00000
    275       5.9062      0.00000
    276       5.9759      0.00000
    277       5.9937      0.00000
    278       6.0074      0.00000
 spin component 2
 k-point     1 :       0.2300    0.3120    0.2920
  band No.  band energies     occupation
    251       3.7155      1.00000
    252       3.7668      1.00000
    253       3.8232      1.00000
    254       3.8978      1.00000
    255       3.9904      1.00000
    256       4.2334      1.00000
    257       7.4050      0.00000
    258       7.4256      0.00000
    259       7.5262      0.00000
    260       7.5871      0.00000
    261       7.6078      0.00000
    262       7.7551      0.00000
```

The mean potential at the atoms differs from the perfect cell's so that −0.054 eV is added to each, and the perfect cell's highest filled level, 4.390 eV, is taken away. The shares are from VASP's projections on the atoms.

| Spin | Band | Level (eV) | Filling | Atoms spanned | Largest shares |
|---|---|---|---|---|---|
| up | 270 | 0.18 | 1.00 | 7 | Cr42 28%, Cr45 22%, O24 5% |
| up | 271 | 0.23 | 1.00 | 10.3 | Cr45 21%, Cr42 16%, N1 9% |
| up | 272 | 0.47 | 1.00 | 7.5 | Cr45 22%, Cr42 21%, N1 18% |
| up | 273 | 1.35 | 0.00 | 9 | Cr43 18%, Cr48 17%, Cr44 15% |
| down | 256 | −0.21 | 1.00 | 6.3 | N1 35%, O31 11%, O10 11% |
| down | 257 | 2.96 | 0.00 | 3.4 | Cr43 38%, Cr48 38%, Cr44 5% |

VASP's potentials at the atoms were these, in eV.

```
       1 -64.9481       2 -72.9584       3 -73.1949       4 -72.7386       5 -72.4402
       6 -72.5839       7 -73.2567       8 -73.1224       9 -72.7451      10 -72.7663
      11 -73.0119      12 -73.0813      13 -72.7356      14 -72.7618      15 -73.1095
      16 -73.3407      17 -73.1861      18 -72.8113      19 -72.7613      20 -72.8553
      21 -72.8926      22 -72.9470      23 -72.7275      24 -72.4317      25 -72.5718
      26 -73.2506      27 -73.1105      28 -72.7805      29 -73.0805      30 -73.0845
      31 -72.7335      32 -72.7335      33 -72.7379      34 -73.1131      35 -73.3900
      36 -73.1325      37 -72.8455      38 -72.8840      39 -72.8063      40 -72.7647
      41-157.1623      42-156.5189      43-157.2623      44-157.2775      45-156.4891
      46-157.1576      47-157.2714      48-157.2707      49-100.0970      50-100.0251
      51-100.0442      52 -99.9376      53-100.1064      54 -99.8461      55-100.1612
      56-100.0124      57 -35.2014      58 -35.4791      59 -35.5259      60 -35.2109
      61 -35.2119      62 -35.4746      63 -35.5300      64 -35.2088
```

The point-charge model gives +0.128 eV for the images. Beyond 4.82 Å the 26 far atoms' potentials differ from the model's by −0.047 V, with a scatter of 0.048 V. So E_corr = 0.128 − (−1)(−0.047) = +0.081 eV.

E_defect − E_perfect = −950.3990 − (−956.7696) = 6.371 eV.

With the second sampling of k the same atoms gave this.

```
   1 F= -.95044962E+03 E0= -.95044962E+03  d E =-.171092E-15  mag=    16.0000
```

There the difference is −950.4496 − (−956.8198) = 6.370 eV. The error bar is √(0.000² + 0.048² + 0.000²), which is rounded to 0.05 eV.

Against the pure elements, with E_F = 0, E_f = 6.371 + (0.081) + (−5.676) − (−8.919) + (−1)(4.530) = 5.17 ± 0.05 eV. It becomes 5.17 + (−0.08) − (0.00) = 5.09 eV when Cr-rich and 5.17 + (−0.08) − (0.00) = 5.09 eV when Cr-poor.

##### Its transition levels

Its lowest states cross where E_F = (4.28 − (4.19))/1 = 0.09 eV, from +1 to 0 and E_F = (5.17 − (4.28))/1 = 0.89 eV, from 0 to −1.

#### The F-on-O substitute, on site O5

##### Charge +1

VASP printed this energy after each step of the relaxation, in eV, and then these last iterations.

```
   1 F= -.95982991E+03 E0= -.95982991E+03  d E =-.138835E-12  mag=    15.9984
   1 F= -.96006669E+03 E0= -.96006669E+03  d E =-.960067E+03  mag=    16.0000
   2 F= -.96096114E+03 E0= -.96096114E+03  d E =-.960961E+03  mag=    16.0000
   3 F= -.96102762E+03 E0= -.96102762E+03  d E =-.961028E+03  mag=    16.0000
   4 F= -.96113580E+03 E0= -.96113580E+03  d E =-.961136E+03  mag=    16.0000
   5 F= -.96114868E+03 E0= -.96114868E+03  d E =-.961149E+03  mag=    16.0000
   6 F= -.96115840E+03 E0= -.96115840E+03  d E =-.961158E+03  mag=    16.0000
   7 F= -.96116040E+03 E0= -.96116040E+03  d E =-.961160E+03  mag=    16.0000
   8 F= -.96116277E+03 E0= -.96116277E+03  d E =-.961163E+03  mag=    16.0000
   1 F= -.96116390E+03 E0= -.96116390E+03  d E =-.912626E-22  mag=    16.0000
   1 F= -.96116360E+03 E0= -.96116360E+03  d E =-.209640E-21  mag=    16.0000
   1 F= -.96116327E+03 E0= -.96116327E+03  d E =-.637867E-22  mag=    16.0000
   1 F= -.96116413E+03 E0= -.96116413E+03  d E =-.183833E-21  mag=    16.0000

       N       E                     dE             d eps       ncg     rms          rms(c)
...
DAV:   3    -0.961187708591E+03    0.38445E-01   -0.31034E-02  2096   0.170E+00    0.121E+00
DAV:   4    -0.961162678317E+03    0.25030E-01   -0.69339E-02  2192   0.201E+00    0.556E-01
DAV:   5    -0.961164683494E+03   -0.20052E-02   -0.33709E-02  2128   0.824E-01    0.448E-01
DAV:   6    -0.961164065593E+03    0.61790E-03   -0.71427E-03  2008   0.414E-01    0.270E-01
DAV:   7    -0.961164095188E+03   -0.29595E-04   -0.21799E-03  1608   0.271E-01    0.208E-01
DAV:   8    -0.961164129365E+03   -0.34177E-04   -0.98486E-04   904   0.190E-01
   1 F= -.96116413E+03 E0= -.96116413E+03  d E =-.183833E-21  mag=    16.0000

  free  energy   TOTEN  =      -961.16412937 eV
  energy  without entropy=     -961.16412937  energy(sigma->0) =     -961.16412937
```

At this charge every ion could keep its nominal one. It started from the perfect crystal's positions, slightly shaken. In 13 steps F fell by 1.33 eV, E0 ended at −961.1641 eV, and the largest force ended at 0.062 eV/Å. The cell's moment is 16.00 μB, against 16.00 without the defect. The relaxation and the second sampling of k took 46 min of wall time on 16 CPU cores.

Its atoms are O 1 to 39, F 40, Cr 41 to 48, In 49 to 56 and Er 57 to 64. These are the relaxed atoms nearest to the defect, and any others that moved far, with the moments that VASP found in their spheres.

| Atom | From the defect (Å) | Offset x, y, z (Å) | Moved (Å) | Moment (μB) |
|---|---|---|---|---|
| F40 (the defect's) | 0.00 | 0.00 0.00 0.00 | 0.11 | 0.00 |
| Cr48 | 2.06 | 0.02 −1.28 −1.61 | 0.21 | 1.96 |
| In54 | 2.16 | 1.55 −0.64 1.37 | 0.04 | 0.02 |
| Er64 | 2.24 | −1.47 1.69 −0.12 | 0.11 | 0.02 |
| O25 | 2.49 | −1.33 −0.14 −2.10 | 0.14 | −0.06 |
| O35 | 2.56 | 1.39 −2.09 −0.51 | 0.14 | −0.03 |
| O34 | 2.75 | 1.53 −0.30 −2.26 | 0.05 | −0.02 |
| O24 | 2.78 | −1.44 1.15 2.09 | 0.02 | 0.04 |
| O33 | 2.83 | −2.83 −0.07 −0.03 | 0.06 | −0.08 |
| O22 | 2.85 | 1.50 1.35 2.01 | 0.02 | −0.06 |
| O26 | 2.91 | −1.46 −2.37 −0.84 | 0.05 | 0.00 |
| O38 | 3.00 | 0.07 −1.55 2.56 | 0.05 | 0.00 |
| O14 | 3.05 | 3.04 −0.13 0.01 | 0.03 | −0.07 |
| O37 | 3.09 | 0.04 2.64 −1.60 | 0.03 | 0.00 |

VASP's levels round the last filled one were these, in eV.

```
 spin component 1
 k-point     1 :       0.2300    0.3120    0.2920
  band No.  band energies     occupation
    267       4.2051      1.00000
    268       4.2179      1.00000
    269       4.2630      1.00000
    270       4.3254      1.00000
    271       4.3794      1.00000
    272       4.3970      1.00000
    273       5.6944      0.00000
    274       5.8058      0.00000
    275       5.8870      0.00000
    276       5.8891      0.00000
    277       5.9420      0.00000
    278       5.9989      0.00000
 spin component 2
 k-point     1 :       0.2300    0.3120    0.2920
  band No.  band energies     occupation
    251       3.6122      1.00000
    252       3.6308      1.00000
    253       3.6726      1.00000
    254       3.7206      1.00000
    255       3.7620      1.00000
    256       3.9024      1.00000
    257       7.2789      0.00000
    258       7.4132      0.00000
    259       7.4320      0.00000
    260       7.4510      0.00000
    261       7.4828      0.00000
    262       7.5740      0.00000
```

The mean potential at the atoms differs from the perfect cell's so that +0.025 eV is added to each, and the perfect cell's highest filled level, 4.390 eV, is taken away. The shares are from VASP's projections on the atoms.

| Spin | Band | Level (eV) | Filling | Atoms spanned | Largest shares |
|---|---|---|---|---|---|
| up | 272 | 0.03 | 1.00 | 15.3 | Cr42 14%, Cr41 13%, Cr46 10% |
| up | 273 | 1.33 | 0.00 | 2.6 | Cr48 60%, O25 8%, O27 7% |
| down | 256 | −0.46 | 1.00 | 25.1 | O5 11%, O24 8%, O4 7% |
| down | 257 | 2.91 | 0.00 | 2.3 | Cr48 65%, Cr47 9%, O27 4% |

VASP's potentials at the atoms were these, in eV.

```
       1 -73.1994       2 -73.3837       3 -72.7803       4 -72.5628       5 -72.5927
       6 -73.1731       7 -73.0668       8 -72.7245       9 -73.0933      10 -73.0960
      11 -73.0597      12 -72.7392      13 -72.7038      14 -73.1428      15 -73.2524
      16 -73.1419      17 -72.8610      18 -72.7740      19 -72.8584      20 -72.8138
      21 -73.2663      22 -73.3759      23 -72.7706      24 -72.5406      25 -73.2808
      26 -73.1176      27 -73.7294      28 -73.1090      29 -73.0578      30 -73.0962
      31 -72.7848      32 -72.7219      33 -73.0920      34 -73.2291      35 -73.5926
      36 -72.8419      37 -72.7418      38 -72.8618      39 -72.8431      40 -79.1933
      41-157.2487      42-157.2508      43-157.3082      44-157.2599      45-157.2898
      46-157.2686      47-157.3610      48-157.5306      49-100.0154      50 -99.8980
      51-100.1435      52 -99.8712      53-100.0920      54-100.1675      55 -99.9718
      56 -99.8376      57 -35.1506      58 -35.4639      59 -35.5477      60 -35.0857
      61 -35.2947      62 -35.3745      63 -35.3944      64 -35.3231
```

The point-charge model gives +0.128 eV for the images. Beyond 4.82 Å the 25 far atoms' potentials differ from the model's by +0.012 V, with a scatter of 0.047 V. So E_corr = 0.128 − (+1)(0.012) = +0.116 eV.

E_defect − E_perfect = −961.1641 − (−956.7696) = −4.395 eV.

With the second sampling of k the same atoms gave this.

```
   1 F= -.96121587E+03 E0= -.96121587E+03  d E =-.811311E-46  mag=    16.0000
```

There the difference is −961.2159 − (−956.8198) = −4.396 eV. The error bar is √(0.001² + 0.047² + 0.001²), which is rounded to 0.05 eV.

Against the pure elements, with E_F = 0, E_f = −4.395 + (0.116) + (−5.676) − (−2.857) + (+1)(4.530) = −2.57 ± 0.05 eV. It becomes −2.57 + (−0.08) − (−2.62) = −0.03 eV when Cr-rich and −2.57 + (−0.08) − (−2.68) = 0.03 eV when Cr-poor.

##### Charge 0

VASP printed this energy after each step of the relaxation, in eV, and then these last iterations.

```
   1 F= -.95519218E+03 E0= -.95519218E+03  d E =-.131204E-95  mag=    17.0011
   1 F= -.95569715E+03 E0= -.95569715E+03  d E =-.955697E+03  mag=    17.0013
   2 F= -.95597928E+03 E0= -.95597928E+03  d E =-.955979E+03  mag=    16.9997
   3 F= -.95600223E+03 E0= -.95600223E+03  d E =-.956002E+03  mag=    17.0000
   4 F= -.95602817E+03 E0= -.95602817E+03  d E =-.956028E+03  mag=    17.0003
   5 F= -.95602896E+03 E0= -.95602896E+03  d E =-.956029E+03  mag=    17.0000
   6 F= -.95603098E+03 E0= -.95603098E+03  d E =-.956031E+03  mag=    17.0002
   7 F= -.95603089E+03 E0= -.95603089E+03  d E =-.956031E+03  mag=    16.9998
   8 F= -.95603164E+03 E0= -.95603164E+03  d E =-.956032E+03  mag=    16.9998
   9 F= -.95603177E+03 E0= -.95603177E+03  d E =-.956032E+03  mag=    17.0001
  10 F= -.95603200E+03 E0= -.95603200E+03  d E =-.956032E+03  mag=    16.9999
   1 F= -.95603198E+03 E0= -.95603198E+03  d E =-.329058E-91  mag=    17.0000
   1 F= -.95603197E+03 E0= -.95603197E+03  d E =-.125599E-88  mag=    17.0000

       N       E                     dE             d eps       ncg     rms          rms(c)
...
DAV:   2    -0.956066052580E+03   -0.69020E-02   -0.30693E-01  2072   0.318E+00    0.123E+00
DAV:   3    -0.956043241129E+03    0.22811E-01   -0.18632E-02  2088   0.150E+00    0.780E-01
DAV:   4    -0.956030312804E+03    0.12928E-01   -0.32516E-02  2040   0.163E+00    0.273E-01
DAV:   5    -0.956032060352E+03   -0.17475E-02   -0.17192E-02  2048   0.604E-01    0.229E-01
DAV:   6    -0.956032051557E+03    0.87950E-05   -0.17294E-03  1408   0.248E-01    0.156E-01
DAV:   7    -0.956031974845E+03    0.76712E-04   -0.54693E-04   824   0.173E-01
   1 F= -.95603197E+03 E0= -.95603197E+03  d E =-.125599E-88  mag=    17.0000

  free  energy   TOTEN  =      -956.03197484 eV
  energy  without entropy=     -956.03197484  energy(sigma->0) =     -956.03197484
```

It has 1 electron more than the nominal charges would give. It started from PET-OMat's structure, with the bonds round one or two ions bent to hold the extra charge, slightly shaken. In 13 steps F fell by 0.84 eV, E0 ended at −956.0320 eV, and the largest force ended at 0.052 eV/Å. The cell's moment is 17.00 μB, against 16.00 without the defect. The relaxation and the second sampling of k took 13 min of wall time on 16 CPU cores.

Its atoms are O 1 to 39, F 40, Cr 41 to 48, In 49 to 56 and Er 57 to 64. These are the relaxed atoms nearest to the defect, and any others that moved far, with the moments that VASP found in their spheres.

| Atom | From the defect (Å) | Offset x, y, z (Å) | Moved (Å) | Moment (μB) |
|---|---|---|---|---|
| F40 (the defect's) | 0.00 | 0.00 0.00 0.00 | 0.14 | 0.00 |
| Cr48 | 1.99 | 0.01 −1.24 −1.57 | 0.10 | 2.66 |
| In54 | 2.17 | 1.57 −0.70 1.32 | 0.08 | 0.02 |
| Er64 | 2.22 | −1.49 1.63 −0.21 | 0.08 | 0.02 |
| O25 | 2.61 | −1.45 −0.09 −2.17 | 0.01 | 0.03 |
| O35 | 2.65 | 1.49 −2.13 −0.51 | 0.07 | 0.01 |
| O24 | 2.73 | −1.45 1.11 2.03 | 0.02 | 0.04 |
| O34 | 2.74 | 1.55 −0.27 −2.23 | 0.07 | −0.05 |
| O22 | 2.78 | 1.50 1.30 1.96 | 0.04 | −0.06 |
| O33 | 2.86 | −2.86 −0.08 −0.05 | 0.05 | −0.07 |
| O26 | 2.92 | −1.49 −2.36 −0.85 | 0.09 | −0.01 |
| O38 | 2.97 | 0.07 −1.58 2.51 | 0.04 | 0.00 |
| O14 | 3.09 | 3.09 −0.16 0.00 | 0.07 | −0.07 |
| O37 | 3.11 | 0.04 2.62 −1.67 | 0.01 | 0.00 |

VASP's levels round the last filled one were these, in eV.

```
 spin component 1
 k-point     1 :       0.2300    0.3120    0.2920
  band No.  band energies     occupation
    268       4.3457      1.00000
    269       4.3695      1.00000
    270       4.3852      1.00000
    271       4.5414      1.00000
    272       4.5915      1.00000
    273       4.7885      1.00000
    274       5.7908      0.00000
    275       5.8594      0.00000
    276       5.9071      0.00000
    277       5.9586      0.00000
    278       6.0009      0.00000
    279       6.0416      0.00000
 spin component 2
 k-point     1 :       0.2300    0.3120    0.2920
  band No.  band energies     occupation
    251       3.6009      1.00000
    252       3.6517      1.00000
    253       3.7043      1.00000
    254       3.7434      1.00000
    255       3.7840      1.00000
    256       3.9217      1.00000
    257       7.3926      0.00000
    258       7.4095      0.00000
    259       7.4877      0.00000
    260       7.5288      0.00000
    261       7.6046      0.00000
    262       7.6195      0.00000
```

The mean potential at the atoms differs from the perfect cell's so that −0.039 eV is added to each, and the perfect cell's highest filled level, 4.390 eV, is taken away. The shares are from VASP's projections on the atoms.

| Spin | Band | Level (eV) | Filling | Atoms spanned | Largest shares |
|---|---|---|---|---|---|
| up | 271 | 0.11 | 1.00 | 2.7 | Cr48 60%, O25 9%, O34 5% |
| up | 272 | 0.16 | 1.00 | 2.9 | Cr48 57%, O34 9%, O26 5% |
| up | 273 | 0.36 | 1.00 | 3.2 | Cr48 53%, O25 14%, O27 8% |
| up | 274 | 1.36 | 0.00 | 9.2 | Cr41 18%, Cr46 17%, Cr42 15% |
| down | 256 | −0.51 | 1.00 | 26.6 | O4 10%, O5 9%, O24 6% |
| down | 257 | 2.96 | 0.00 | 4.9 | Cr46 31%, Cr41 27%, Cr45 12% |

E_defect − E_perfect = −956.0320 − (−956.7696) = 0.738 eV.

With the second sampling of k the same atoms gave this.

```
   1 F= -.95608441E+03 E0= -.95608441E+03  d E =-.199765E-57  mag=    17.0000
```

There the difference is −956.0844 − (−956.8198) = 0.735 eV. The error bar is √(0.002² + 0.001²), which is rounded to 0.01 eV.

Against the pure elements, with E_F = 0, E_f = 0.738 + (−5.676) − (−2.857) = −2.08 ± 0.01 eV. It becomes −2.08 + (−0.08) − (−2.62) = 0.45 eV when Cr-rich and −2.08 + (−0.08) − (−2.68) = 0.52 eV when Cr-poor.

##### Charge −1

VASP printed this energy after each step of the relaxation, in eV, and then these last iterations.

```
   1 F= -.95028313E+03 E0= -.95028312E+03  d E =-.212971E-04  mag=    18.0013
   1 F= -.95036211E+03 E0= -.95036203E+03  d E =-.950362E+03  mag=    18.0000
   2 F= -.95042366E+03 E0= -.95042344E+03  d E =-.950424E+03  mag=    18.0000
   3 F= -.95049396E+03 E0= -.95049396E+03  d E =-.950494E+03  mag=    18.0000
   4 F= -.94993043E+03 E0= -.94993043E+03  d E =-.949930E+03  mag=    18.0000
   5 F= -.95056172E+03 E0= -.95056172E+03  d E =-.950562E+03  mag=    18.0000
   6 F= -.95057343E+03 E0= -.95057343E+03  d E =-.950573E+03  mag=    18.0000
   7 F= -.95059468E+03 E0= -.95059468E+03  d E =-.950595E+03  mag=    18.0000
   8 F= -.95059651E+03 E0= -.95059651E+03  d E =-.950597E+03  mag=    18.0000
   9 F= -.95060022E+03 E0= -.95060022E+03  d E =-.950600E+03  mag=    18.0000
  10 F= -.95060121E+03 E0= -.95060121E+03  d E =-.950601E+03  mag=    18.0000
  11 F= -.95060241E+03 E0= -.95060241E+03  d E =-.950602E+03  mag=    18.0000
  12 F= -.95060319E+03 E0= -.95060319E+03  d E =-.950603E+03  mag=    18.0000
  13 F= -.95060333E+03 E0= -.95060333E+03  d E =-.950603E+03  mag=    18.0000
  14 F= -.95060361E+03 E0= -.95060361E+03  d E =-.950604E+03  mag=    18.0000
   1 F= -.95060364E+03 E0= -.95060364E+03  d E =-.811159E-52  mag=    18.0000

       N       E                     dE             d eps       ncg     rms          rms(c)
...
DAV:   4    -0.950603326488E+03    0.11239E-01   -0.22245E-02  2192   0.117E+00    0.376E-01
DAV:   5    -0.950603729008E+03   -0.40252E-03   -0.14948E-02  2272   0.576E-01    0.306E-01
DAV:   6    -0.950603723498E+03    0.55092E-05   -0.22347E-03  1664   0.265E-01    0.221E-01
DAV:   7    -0.950603492712E+03    0.23079E-03   -0.71441E-04  1016   0.207E-01    0.155E-01
DAV:   8    -0.950603644270E+03   -0.15156E-03   -0.25143E-03  1472   0.169E-01    0.111E-01
DAV:   9    -0.950603635007E+03    0.92627E-05   -0.15716E-04   680   0.131E-01
   1 F= -.95060364E+03 E0= -.95060364E+03  d E =-.811159E-52  mag=    18.0000

  free  energy   TOTEN  =      -950.60363501 eV
  energy  without entropy=     -950.60363501  energy(sigma->0) =     -950.60363501
```

It has 2 electrons more than the nominal charges would give. It started from the neutral state's atoms. In 16 steps F fell by 0.32 eV, E0 ended at −950.6036 eV, and the largest force ended at 0.045 eV/Å. The cell's moment is 18.00 μB, against 16.00 without the defect. The relaxation and the second sampling of k took 39 min of wall time on 16 CPU cores.

Its atoms are O 1 to 39, F 40, Cr 41 to 48, In 49 to 56 and Er 57 to 64. These are the relaxed atoms nearest to the defect, and any others that moved far, with the moments that VASP found in their spheres.

| Atom | From the defect (Å) | Offset x, y, z (Å) | Moved (Å) | Moment (μB) |
|---|---|---|---|---|
| F40 (the defect's) | 0.00 | 0.00 0.00 0.00 | 0.15 | 0.00 |
| Cr48 | 2.00 | 0.01 −1.26 −1.56 | 0.10 | 2.66 |
| In54 | 2.17 | 1.57 −0.71 1.32 | 0.09 | 0.02 |
| Er64 | 2.23 | −1.49 1.65 −0.20 | 0.10 | 0.02 |
| O25 | 2.60 | −1.43 −0.12 −2.17 | 0.03 | 0.03 |
| O35 | 2.66 | 1.49 −2.15 −0.50 | 0.08 | 0.01 |
| O34 | 2.72 | 1.55 −0.29 −2.22 | 0.08 | −0.05 |
| O24 | 2.74 | −1.48 1.12 2.01 | 0.05 | 0.03 |
| O22 | 2.81 | 1.55 1.25 1.99 | 0.10 | −0.06 |
| O33 | 2.88 | −2.88 −0.06 −0.08 | 0.09 | −0.07 |
| O26 | 2.91 | −1.49 −2.36 −0.82 | 0.12 | −0.01 |
| O38 | 2.98 | 0.07 −1.59 2.52 | 0.04 | 0.00 |
| O14 | 3.12 | 3.11 −0.20 0.01 | 0.11 | −0.06 |
| O37 | 3.12 | 0.03 2.61 −1.70 | 0.03 | 0.00 |
| Cr42 | 3.48 | 0.00 2.23 2.68 | 0.06 | 2.65 |

VASP's levels round the last filled one were these, in eV.

```
 spin component 1
 k-point     1 :       0.2300    0.3120    0.2920
  band No.  band energies     occupation
    269       4.5071      1.00000
    270       4.5548      1.00000
    271       4.6536      1.00000
    272       4.7434      1.00000
    273       4.9986      1.00000
    274       5.1440      1.00000
    275       5.8474      0.00000
    276       5.9182      0.00000
    277       5.9460      0.00000
    278       6.0226      0.00000
    279       6.0443      0.00000
    280       6.1080      0.00000
 spin component 2
 k-point     1 :       0.2300    0.3120    0.2920
  band No.  band energies     occupation
    251       3.6637      1.00000
    252       3.7324      1.00000
    253       3.7488      1.00000
    254       3.7706      1.00000
    255       3.9061      1.00000
    256       4.0020      1.00000
    257       7.4608      0.00000
    258       7.4997      0.00000
    259       7.5266      0.00000
    260       7.6152      0.00000
    261       7.6466      0.00000
    262       7.7339      0.00000
```

The mean potential at the atoms differs from the perfect cell's so that −0.102 eV is added to each, and the perfect cell's highest filled level, 4.390 eV, is taken away. The shares are from VASP's projections on the atoms.

| Spin | Band | Level (eV) | Filling | Atoms spanned | Largest shares |
|---|---|---|---|---|---|
| up | 271 | 0.16 | 1.00 | 2.4 | Cr42 64%, O24 8%, Cr48 4% |
| up | 272 | 0.25 | 1.00 | 3.6 | Cr48 50%, O25 13%, O27 8% |
| up | 273 | 0.51 | 1.00 | 2.4 | Cr42 63%, O24 7%, O23 5% |
| up | 274 | 0.65 | 1.00 | 2.4 | Cr42 62%, O9 16%, O22 3% |
| up | 275 | 1.35 | 0.00 | 9.1 | Cr46 20%, Cr44 17%, Cr43 14% |
| down | 256 | −0.49 | 1.00 | 16.8 | O9 16%, O24 11%, O18 6% |
| down | 257 | 2.97 | 0.00 | 5.2 | Cr46 34%, Cr44 21%, Cr47 12% |

VASP's potentials at the atoms were these, in eV.

```
       1 -72.9588       2 -73.3216       3 -72.7916       4 -72.5396       5 -72.6166
       6 -73.1689       7 -73.1347       8 -72.7943       9 -72.0513      10 -72.9446
      11 -73.1006      12 -72.7522      13 -72.7291      14 -73.0733      15 -73.2390
      16 -73.1615      17 -72.9273      18 -72.7745      19 -72.8464      20 -72.8987
      21 -73.2363      22 -73.1716      23 -72.6231      24 -72.3460      25 -72.4268
      26 -73.0103      27 -72.8059      28 -73.1431      29 -73.1117      30 -72.9549
      31 -72.8042      32 -72.7008      33 -73.0295      34 -73.1838      35 -73.2539
      36 -72.8736      37 -72.8425      38 -72.9355      39 -72.8617      40 -79.3847
      41-157.1571      42-155.0179      43-157.2231      44-157.2615      45-157.1473
      46-157.2467      47-157.1841      48-155.4553      49-100.1727      50-100.0115
      51-100.1285      52 -99.8552      53-100.0950      54-100.2312      55-100.1239
      56 -99.9574      57 -35.1141      58 -35.5177      59 -35.5050      60 -35.1881
      61 -35.2064      62 -35.3921      63 -35.5015      64 -35.3840
```

Cr42, 3.5 Å away, lies 2.2 V from the far atoms' median, and its moment has gone from 1.95 to 2.65 μB, so it holds a carrier. So the alignment leaves out O1 and O10.

The point-charge model gives +0.128 eV for the images. Beyond 4.82 Å the 23 remaining far atoms' potentials differ from the model's by −0.058 V, with a scatter of 0.061 V. So E_corr = 0.128 − (−1)(−0.058) = +0.070 eV.

E_defect − E_perfect = −950.6036 − (−956.7696) = 6.166 eV.

With the second sampling of k the same atoms gave this.

```
   1 F= -.95065807E+03 E0= -.95065807E+03  d E =-.109918E-16  mag=    18.0000
```

There the difference is −950.6581 − (−956.8198) = 6.162 eV. The error bar is √(0.004² + 0.061² + 0.000²), which is rounded to 0.06 eV.

Against the pure elements, with E_F = 0, E_f = 6.166 + (0.070) + (−5.676) − (−2.857) + (−1)(4.530) = −1.11 ± 0.06 eV. It becomes −1.11 + (−0.08) − (−2.62) = 1.42 eV when Cr-rich and −1.11 + (−0.08) − (−2.68) = 1.49 eV when Cr-poor.

##### Its transition levels

Its lowest states cross where E_F = (−2.08 − (−2.57))/1 = 0.49 eV, from +1 to 0 and E_F = (−1.11 − (−2.08))/1 = 0.97 eV, from 0 to −1.

#### The Zr-on-Er substitute, on site Er1

##### Charge +1

VASP printed this energy after each step of the relaxation, in eV, and then these last iterations.

```
   1 F= -.95095125E+03 E0= -.95095125E+03  d E =-.463567E-41  mag=    15.9997
   1 F= -.95115475E+03 E0= -.95115475E+03  d E =-.951155E+03  mag=    15.9987
   2 F= -.95159980E+03 E0= -.95159980E+03  d E =-.951600E+03  mag=    15.9992
   3 F= -.95161621E+03 E0= -.95161621E+03  d E =-.951616E+03  mag=    15.9989
   4 F= -.95168099E+03 E0= -.95168099E+03  d E =-.951681E+03  mag=    15.9989
   5 F= -.95168189E+03 E0= -.95168189E+03  d E =-.951682E+03  mag=    15.9993
   6 F= -.95168523E+03 E0= -.95168523E+03  d E =-.951685E+03  mag=    16.0004
   7 F= -.95168516E+03 E0= -.95168516E+03  d E =-.951685E+03  mag=    15.9988
   8 F= -.95168587E+03 E0= -.95168587E+03  d E =-.951686E+03  mag=    15.9998
   9 F= -.95168588E+03 E0= -.95168588E+03  d E =-.951686E+03  mag=    16.0012
  10 F= -.95168652E+03 E0= -.95168652E+03  d E =-.951687E+03  mag=    15.9998
  11 F= -.95168648E+03 E0= -.95168648E+03  d E =-.951686E+03  mag=    15.9999
  12 F= -.95168678E+03 E0= -.95168678E+03  d E =-.951687E+03  mag=    16.0003
   1 F= -.95168659E+03 E0= -.95168659E+03  d E =-.578948E-57  mag=    16.0000

       N       E                     dE             d eps       ncg     rms          rms(c)
...
DAV:   4    -0.951685718483E+03    0.18608E-01   -0.57390E-02  2064   0.180E+00    0.458E-01
DAV:   5    -0.951687485555E+03   -0.17671E-02   -0.26971E-02  2152   0.723E-01    0.346E-01
DAV:   6    -0.951686654861E+03    0.83069E-03   -0.50680E-03  2072   0.389E-01    0.218E-01
DAV:   7    -0.951686443844E+03    0.21102E-03   -0.16628E-03  1280   0.249E-01    0.149E-01
DAV:   8    -0.951686596275E+03   -0.15243E-03   -0.20376E-03  1416   0.200E-01    0.102E-01
DAV:   9    -0.951686588391E+03    0.78839E-05   -0.20183E-04   744   0.152E-01
   1 F= -.95168659E+03 E0= -.95168659E+03  d E =-.578948E-57  mag=    16.0000

  free  energy   TOTEN  =      -951.68658839 eV
  energy  without entropy=     -951.68658839  energy(sigma->0) =     -951.68658839
```

At this charge every ion could keep its nominal one. It started from the perfect crystal's positions, slightly shaken. In 14 steps F fell by 0.74 eV, E0 ended at −951.6866 eV, and the largest force ended at 0.056 eV/Å. The cell's moment is 16.00 μB, against 16.00 without the defect. The relaxation and the second sampling of k took 19 min of wall time on 16 CPU cores.

Its atoms are O 1 to 40, Cr 41 to 48, Zr 49, In 50 to 57 and Er 58 to 64. These are the relaxed atoms nearest to the defect, and any others that moved far, with the moments that VASP found in their spheres.

| Atom | From the defect (Å) | Offset x, y, z (Å) | Moved (Å) | Moment (μB) |
|---|---|---|---|---|
| Zr49 (the defect's) | 0.00 | 0.00 0.00 0.00 | 0.01 | 0.03 |
| O29 | 2.11 | 1.40 1.58 0.13 | 0.12 | −0.08 |
| O31 | 2.12 | −1.41 1.58 0.12 | 0.13 | −0.08 |
| O25 | 2.20 | 0.00 0.46 2.15 | 0.09 | 0.03 |
| O19 | 2.23 | 1.43 −0.97 −1.41 | 0.11 | 0.00 |
| O17 | 2.24 | −1.43 −0.97 −1.41 | 0.11 | 0.00 |
| O28 | 2.34 | 1.32 −1.55 1.17 | 0.11 | −0.01 |
| O33 | 2.35 | −1.32 −1.55 1.17 | 0.11 | −0.01 |
| O4 | 2.53 | 0.00 1.59 −1.97 | 0.06 | 0.04 |
| Cr48 | 3.30 | 1.45 −0.60 2.90 | 0.02 | 1.96 |
| Cr47 | 3.30 | −1.46 −0.60 2.90 | 0.02 | 1.96 |
| Cr46 | 3.32 | 1.45 2.69 −1.31 | 0.04 | 1.95 |
| Cr45 | 3.33 | −1.45 2.70 −1.31 | 0.04 | 1.95 |
| Er59 | 3.45 | 0.00 −2.15 −2.70 | 0.03 | 0.00 |

VASP's levels round the last filled one were these, in eV.

```
 spin component 1
 k-point     1 :       0.2300    0.3120    0.2920
  band No.  band energies     occupation
    268       4.3354      1.00000
    269       4.3791      1.00000
    270       4.4173      1.00000
    271       4.4799      1.00000
    272       4.4946      1.00000
    273       4.5456      1.00000
    274       5.8783      0.00000
    275       5.9221      0.00000
    276       6.0014      0.00000
    277       6.0406      0.00000
    278       6.1008      0.00000
    279       6.1697      0.00000
 spin component 2
 k-point     1 :       0.2300    0.3120    0.2920
  band No.  band energies     occupation
    252       3.7717      1.00000
    253       3.7932      1.00000
    254       3.8510      1.00000
    255       3.9031      1.00000
    256       3.9314      1.00000
    257       4.0828      1.00000
    258       7.4807      0.00000
    259       7.4871      0.00000
    260       7.5798      0.00000
    261       7.5917      0.00000
    262       7.6781      0.00000
    263       7.7658      0.00000
```

The mean potential at the atoms differs from the perfect cell's so that −0.139 eV is added to each, and the perfect cell's highest filled level, 4.390 eV, is taken away. The shares are from VASP's projections on the atoms.

| Spin | Band | Level (eV) | Filling | Atoms spanned | Largest shares |
|---|---|---|---|---|---|
| up | 273 | 0.02 | 1.00 | 11.3 | Cr43 18%, Cr44 16%, O5 9% |
| up | 274 | 1.35 | 0.00 | 8.4 | Cr46 25%, Cr45 19%, Cr41 6% |
| down | 257 | −0.45 | 1.00 | 27.4 | O5 10%, O24 9%, O4 6% |
| down | 258 | 2.95 | 0.00 | 3.5 | Cr46 50%, Cr45 13%, Cr41 11% |

VASP's potentials at the atoms were these, in eV.

```
       1 -73.0707       2 -73.2158       3 -72.6211       4 -72.5550       5 -72.3537
       6 -73.0769       7 -72.9406       8 -72.5813       9 -72.9190      10 -73.0203
      11 -72.9198      12 -72.6311      13 -72.5742      14 -72.9419      15 -73.2099
      16 -72.9377      17 -72.8190      18 -72.6080      19 -72.8363      20 -72.6103
      21 -73.1510      22 -73.2067      23 -72.5813      24 -72.3870      25 -72.6178
      26 -73.1211      27 -72.9524      28 -72.8007      29 -73.1343      30 -73.0108
      31 -73.1238      32 -72.5763      33 -72.7743      34 -72.9516      35 -73.2160
      36 -72.9304      37 -72.7160      38 -72.6399      39 -72.7205      40 -72.6382
      41-157.0958      42-157.0957      43-157.0937      44-157.0991      45-157.2242
      46-157.2234      47-157.1309      48-157.1369      49 -83.7994      50 -99.9284
      51 -99.8169      52 -99.8335      53 -99.7472      54 -99.9338      55 -99.8156
      56 -99.8385      57 -99.7484      58 -34.9939      59 -35.3755      60 -35.3625
      61 -35.0132      62 -35.3971      63 -35.2514      64 -34.9906
```

The point-charge model gives +0.128 eV for the images. Beyond 4.82 Å the 21 far atoms' potentials differ from the model's by −0.138 V, with a scatter of 0.029 V. So E_corr = 0.128 − (+1)(−0.138) = +0.266 eV.

E_defect − E_perfect = −951.6866 − (−956.7696) = 5.083 eV.

With the second sampling of k the same atoms gave this.

```
   1 F= -.95173692E+03 E0= -.95173692E+03  d E =-.562125E-25  mag=    16.0000
```

There the difference is −951.7369 − (−956.8198) = 5.083 eV. The error bar is √(0.000² + 0.029² + 0.001²), which is rounded to 0.03 eV.

Against the pure elements, with E_F = 0, E_f = 5.083 + (0.266) + (−33.664) − (−22.533) + (+1)(4.530) = −1.25 ± 0.03 eV. It becomes −1.25 + (−10.33) − (−11.46) = −0.12 eV when Cr-rich and −1.25 + (−10.14) − (−11.46) = 0.07 eV when Cr-poor.

##### Charge 0

VASP printed this energy after each step of the relaxation, in eV, and then these last iterations.

```
   1 F= -.94479557E+03 E0= -.94479544E+03  d E =-.270743E-03  mag=    16.9995
   1 F= -.94534730E+03 E0= -.94534730E+03  d E =-.945347E+03  mag=    16.9991
   2 F= -.94599866E+03 E0= -.94599866E+03  d E =-.945999E+03  mag=    17.0000
   3 F= -.94609215E+03 E0= -.94609215E+03  d E =-.946092E+03  mag=    17.0003
   4 F= -.94624185E+03 E0= -.94624185E+03  d E =-.946242E+03  mag=    17.0006
   5 F= -.94624062E+03 E0= -.94624062E+03  d E =-.946241E+03  mag=    16.9998
   6 F= -.94625339E+03 E0= -.94625339E+03  d E =-.946253E+03  mag=    16.9994
   7 F= -.94625329E+03 E0= -.94625329E+03  d E =-.946253E+03  mag=    17.0006
   8 F= -.94625421E+03 E0= -.94625421E+03  d E =-.946254E+03  mag=    17.0001
   9 F= -.94625410E+03 E0= -.94625410E+03  d E =-.946254E+03  mag=    16.9996
  10 F= -.94625463E+03 E0= -.94625463E+03  d E =-.946255E+03  mag=    16.9994
  11 F= -.94625416E+03 E0= -.94625416E+03  d E =-.946254E+03  mag=    16.9999
  12 F= -.94625467E+03 E0= -.94625467E+03  d E =-.946255E+03  mag=    17.0003
   1 F= -.94625442E+03 E0= -.94625442E+03  d E =-.476032E-22  mag=    17.0000

       N       E                     dE             d eps       ncg     rms          rms(c)
...
DAV:   4    -0.946254176130E+03    0.36354E-01   -0.62424E-02  2168   0.187E+00    0.517E-01
DAV:   5    -0.946255072648E+03   -0.89652E-03   -0.45768E-02  2248   0.906E-01    0.410E-01
DAV:   6    -0.946255010937E+03    0.61712E-04   -0.73019E-03  2280   0.480E-01    0.307E-01
DAV:   7    -0.946254375923E+03    0.63501E-03   -0.43490E-03  1904   0.301E-01    0.208E-01
DAV:   8    -0.946254418020E+03   -0.42097E-04   -0.15023E-03  1352   0.229E-01    0.134E-01
DAV:   9    -0.946254423208E+03   -0.51884E-05   -0.31456E-04   792   0.158E-01
   1 F= -.94625442E+03 E0= -.94625442E+03  d E =-.476032E-22  mag=    17.0000

  free  energy   TOTEN  =      -946.25442321 eV
  energy  without entropy=     -946.25442321  energy(sigma->0) =     -946.25442321
```

It has 1 electron more than the nominal charges would give. It started from PET-OMat's structure, with the bonds round one or two ions bent to hold the extra charge, slightly shaken. In 14 steps F fell by 1.46 eV, E0 ended at −946.2544 eV, and the largest force ended at 0.054 eV/Å. The cell's moment is 17.00 μB, against 16.00 without the defect. The relaxation and the second sampling of k took 32 min of wall time on 16 CPU cores.

Its atoms are O 1 to 40, Cr 41 to 48, Zr 49, In 50 to 57 and Er 58 to 64. These are the relaxed atoms nearest to the defect, and any others that moved far, with the moments that VASP found in their spheres.

| Atom | From the defect (Å) | Offset x, y, z (Å) | Moved (Å) | Moment (μB) |
|---|---|---|---|---|
| Zr49 (the defect's) | 0.00 | 0.00 0.00 0.00 | 0.08 | 0.02 |
| O31 | 2.00 | −1.36 1.46 0.17 | 0.18 | 0.00 |
| O29 | 2.11 | 1.48 1.49 0.12 | 0.15 | −0.07 |
| O25 | 2.21 | 0.05 0.39 2.17 | 0.06 | 0.03 |
| O17 | 2.26 | −1.40 −1.05 −1.43 | 0.09 | 0.00 |
| O19 | 2.30 | 1.48 −1.03 −1.43 | 0.10 | 0.00 |
| O33 | 2.37 | −1.27 −1.61 1.18 | 0.10 | −0.01 |
| O28 | 2.43 | 1.37 −1.63 1.19 | 0.08 | −0.01 |
| O4 | 2.50 | 0.07 1.54 −1.97 | 0.06 | 0.02 |
| Cr46 | 3.30 | 1.48 2.65 −1.29 | 0.03 | 1.95 |
| Cr47 | 3.30 | −1.42 −0.67 2.91 | 0.02 | 1.97 |
| Cr45 | 3.31 | −1.41 2.68 −1.34 | 0.03 | 2.66 |
| Cr48 | 3.34 | 1.49 −0.68 2.91 | 0.01 | 1.96 |
| In50 | 3.47 | −2.90 −1.91 −0.10 | 0.01 | 0.01 |

VASP's levels round the last filled one were these, in eV.

```
 spin component 1
 k-point     1 :       0.2300    0.3120    0.2920
  band No.  band energies     occupation
    269       4.4596      1.00000
    270       4.4807      1.00000
    271       4.5400      1.00000
    272       4.7817      1.00000
    273       5.0124      1.00000
    274       5.1122      1.00000
    275       5.9218      0.00000
    276       6.0004      0.00000
    277       6.0220      0.00000
    278       6.1044      0.00000
    279       6.1699      0.00000
    280       6.2231      0.00000
 spin component 2
 k-point     1 :       0.2300    0.3120    0.2920
  band No.  band energies     occupation
    252       3.8050      1.00000
    253       3.8569      1.00000
    254       3.8846      1.00000
    255       3.9059      1.00000
    256       3.9927      1.00000
    257       4.1101      1.00000
    258       7.5290      0.00000
    259       7.5607      0.00000
    260       7.6046      0.00000
    261       7.6983      0.00000
    262       7.7751      0.00000
    263       7.8164      0.00000
```

The mean potential at the atoms differs from the perfect cell's so that −0.198 eV is added to each, and the perfect cell's highest filled level, 4.390 eV, is taken away. The shares are from VASP's projections on the atoms.

| Spin | Band | Level (eV) | Filling | Atoms spanned | Largest shares |
|---|---|---|---|---|---|
| up | 272 | 0.19 | 1.00 | 2.4 | Cr45 64%, O4 8%, O22 4% |
| up | 273 | 0.42 | 1.00 | 2.4 | Cr45 64%, O4 8%, O12 7% |
| up | 274 | 0.52 | 1.00 | 2.4 | Cr45 63%, O31 11%, O21 4% |
| up | 275 | 1.33 | 0.00 | 8.9 | Cr47 22%, Cr48 15%, Cr46 11% |
| down | 257 | −0.48 | 1.00 | 26.9 | O4 10%, O31 7%, O5 6% |
| down | 258 | 2.94 | 0.00 | 6.7 | Cr43 20%, Cr48 20%, Cr47 18% |

E_defect − E_perfect = −946.2544 − (−956.7696) = 10.515 eV.

With the second sampling of k the same atoms gave this.

```
   1 F= -.94629999E+03 E0= -.94629999E+03  d E =-.171475E-34  mag=    17.0000
```

There the difference is −946.3000 − (−956.8198) = 10.520 eV. The error bar is √(0.005² + 0.001²), which is rounded to 0.01 eV.

Against the pure elements, with E_F = 0, E_f = 10.515 + (−33.664) − (−22.533) = −0.62 ± 0.01 eV. It becomes −0.62 + (−10.33) − (−11.46) = 0.51 eV when Cr-rich and −0.62 + (−10.14) − (−11.46) = 0.71 eV when Cr-poor.

##### Charge −1

VASP printed this energy after each step of the relaxation, in eV, and then these last iterations.

```
   1 F= -.94038444E+03 E0= -.94038441E+03  d E =-.603196E-04  mag=    17.9996
   1 F= -.94047448E+03 E0= -.94047446E+03  d E =-.940474E+03  mag=    18.0000
   2 F= -.94053417E+03 E0= -.94053412E+03  d E =-.940534E+03  mag=    18.0000
   3 F= -.94058252E+03 E0= -.94058251E+03  d E =-.940583E+03  mag=    18.0000
   4 F= -.94020893E+03 E0= -.94020893E+03  d E =-.940209E+03  mag=    18.0000
   5 F= -.94065654E+03 E0= -.94065654E+03  d E =-.940657E+03  mag=    18.0000
   6 F= -.94046446E+03 E0= -.94046446E+03  d E =-.940464E+03  mag=    18.0000
   7 F= -.94070451E+03 E0= -.94070451E+03  d E =-.940705E+03  mag=    18.0000
   8 F= -.94070986E+03 E0= -.94070986E+03  d E =-.940710E+03  mag=    18.0000
   9 F= -.94071250E+03 E0= -.94071250E+03  d E =-.940712E+03  mag=    18.0000
  10 F= -.94071336E+03 E0= -.94071336E+03  d E =-.940713E+03  mag=    18.0000
  11 F= -.94071409E+03 E0= -.94071409E+03  d E =-.940714E+03  mag=    18.0000
  12 F= -.94071422E+03 E0= -.94071422E+03  d E =-.940714E+03  mag=    18.0000
  13 F= -.94071444E+03 E0= -.94071444E+03  d E =-.940714E+03  mag=    18.0000
   1 F= -.94071473E+03 E0= -.94071473E+03  d E =-.243017E-50  mag=    18.0000

       N       E                     dE             d eps       ncg     rms          rms(c)
...
DAV:   3    -0.940725449083E+03    0.15069E-01   -0.12767E-02  2168   0.101E+00    0.726E-01
DAV:   4    -0.940714111312E+03    0.11338E-01   -0.23087E-02  2144   0.118E+00    0.322E-01
DAV:   5    -0.940714856060E+03   -0.74475E-03   -0.14400E-02  2280   0.520E-01    0.255E-01
DAV:   6    -0.940714806891E+03    0.49169E-04   -0.16850E-03  1416   0.242E-01    0.175E-01
DAV:   7    -0.940714676189E+03    0.13070E-03   -0.87145E-04  1104   0.181E-01    0.109E-01
DAV:   8    -0.940714728261E+03   -0.52072E-04   -0.11849E-03  1112   0.145E-01
   1 F= -.94071473E+03 E0= -.94071473E+03  d E =-.243017E-50  mag=    18.0000

  free  energy   TOTEN  =      -940.71472826 eV
  energy  without entropy=     -940.71472826  energy(sigma->0) =     -940.71472826
```

It has 2 electrons more than the nominal charges would give. It started from the neutral state's atoms. In 15 steps F fell by 0.33 eV, E0 ended at −940.7147 eV, and the largest force ended at 0.045 eV/Å. The cell's moment is 18.00 μB, against 16.00 without the defect. The relaxation and the second sampling of k took 20 min of wall time on 16 CPU cores.

Its atoms are O 1 to 40, Cr 41 to 48, Zr 49, In 50 to 57 and Er 58 to 64. These are the relaxed atoms nearest to the defect, and any others that moved far, with the moments that VASP found in their spheres.

| Atom | From the defect (Å) | Offset x, y, z (Å) | Moved (Å) | Moment (μB) |
|---|---|---|---|---|
| Zr49 (the defect's) | 0.00 | 0.00 0.00 0.00 | 0.13 | 0.02 |
| O29 | 2.00 | 1.44 1.38 0.17 | 0.19 | 0.00 |
| O31 | 2.00 | −1.44 1.38 0.17 | 0.19 | 0.00 |
| O25 | 2.22 | 0.00 0.32 2.19 | 0.04 | 0.03 |
| O19 | 2.33 | 1.45 −1.12 −1.44 | 0.08 | 0.00 |
| O17 | 2.33 | −1.45 −1.12 −1.44 | 0.08 | 0.00 |
| O28 | 2.47 | 1.32 −1.70 1.20 | 0.07 | −0.01 |
| O4 | 2.47 | 0.00 1.48 −1.98 | 0.04 | 0.00 |
| O33 | 2.47 | −1.33 −1.70 1.20 | 0.07 | −0.01 |
| Cr46 | 3.28 | 1.46 2.62 −1.33 | 0.03 | 2.66 |
| Cr45 | 3.28 | −1.46 2.62 −1.33 | 0.03 | 2.66 |
| Cr48 | 3.34 | 1.45 −0.75 2.91 | 0.00 | 1.97 |
| Cr47 | 3.34 | −1.46 −0.75 2.91 | 0.00 | 1.97 |
| Er59 | 3.52 | 0.00 −2.30 −2.66 | 0.04 | 0.00 |

VASP's levels round the last filled one were these, in eV.

```
 spin component 1
 k-point     1 :       0.2300    0.3120    0.2920
  band No.  band energies     occupation
    270       4.8588      1.00000
    271       4.8728      1.00000
    272       5.0246      1.00000
    273       5.2059      1.00000
    274       5.2359      1.00000
    275       5.2680      1.00000
    276       5.9197      0.00000
    277       5.9754      0.00000
    278       6.0713      0.00000
    279       6.1352      0.00000
    280       6.2350      0.00000
    281       6.2737      0.00000
 spin component 2
 k-point     1 :       0.2300    0.3120    0.2920
  band No.  band energies     occupation
    252       3.8290      1.00000
    253       3.8806      1.00000
    254       3.9064      1.00000
    255       3.9826      1.00000
    256       4.0158      1.00000
    257       4.1533      1.00000
    258       7.5269      0.00000
    259       7.5510      0.00000
    260       7.6995      0.00000
    261       7.7663      0.00000
    262       7.8282      0.00000
    263       7.8777      0.00000
```

The mean potential at the atoms differs from the perfect cell's so that −0.257 eV is added to each, and the perfect cell's highest filled level, 4.390 eV, is taken away. The shares are from VASP's projections on the atoms.

| Spin | Band | Level (eV) | Filling | Atoms spanned | Largest shares |
|---|---|---|---|---|---|
| up | 270 | 0.21 | 1.00 | 4.4 | Cr46 33%, Cr45 32%, O4 10% |
| up | 271 | 0.23 | 1.00 | 4 | Cr45 36%, Cr46 34%, O3 3% |
| up | 272 | 0.38 | 1.00 | 4.1 | Cr46 35%, Cr45 34%, O4 3% |
| up | 273 | 0.56 | 1.00 | 4.6 | Cr46 33%, Cr45 30%, O4 10% |
| up | 274 | 0.59 | 1.00 | 4.4 | Cr46 35%, Cr45 31%, O29 6% |
| up | 275 | 0.62 | 1.00 | 4.2 | Cr45 38%, Cr46 30%, O21 6% |
| up | 276 | 1.27 | 0.00 | 7 | Cr47 25%, Cr48 20%, Cr44 15% |
| down | 257 | −0.49 | 1.00 | 21 | O4 14%, O31 8%, O29 8% |
| down | 258 | 2.88 | 0.00 | 5.1 | Cr44 29%, Cr47 21%, Cr43 21% |

VASP's potentials at the atoms were these, in eV.

```
       1 -72.9159       2 -72.9051       3 -72.4559       4 -72.0360       5 -72.4618
       6 -73.1416       7 -73.0111       8 -72.6716       9 -72.8166      10 -72.8908
      11 -72.8197      12 -72.4640      13 -72.6658      14 -73.0110      15 -73.2488
      16 -73.0307      17 -72.7622      18 -72.6155      19 -72.7644      20 -72.6238
      21 -72.3072      22 -72.9212      23 -72.5392      24 -72.4162      25 -72.6768
      26 -73.1089      27 -72.9970      28 -72.7563      29 -72.3807      30 -72.8956
      31 -72.3667      32 -72.5469      33 -72.7450      34 -72.9921      35 -73.2342
      36 -73.0382      37 -72.7831      38 -72.7235      39 -72.7833      40 -72.7260
      41-156.9599      42-156.9545      43-157.1265      44-157.1348      45-154.8561
      46-154.8570      47-157.1610      48-157.1659      49 -83.4805      50-100.0371
      51 -99.8838      52 -99.9350      53 -99.7713      54-100.0364      55 -99.8849
      56 -99.9375      57 -99.7729      58 -35.0975      59 -35.3198      60 -35.4598
      61 -35.0802      62 -35.3492      63 -35.1992      64 -35.1492
```

Cr45, 3.3 Å away, lies 2.2 V from the far atoms' median, and its moment has gone from 1.95 to 2.66 μB, so it holds a carrier. So the alignment leaves out O12. Cr46, 3.3 Å away, lies 2.2 V from the far atoms' median, and its moment has gone from 1.95 to 2.66 μB, so it holds a carrier. So the alignment leaves out O3.

The point-charge model gives +0.128 eV for the images. Beyond 4.82 Å the 19 remaining far atoms' potentials differ from the model's by −0.198 V, with a scatter of 0.077 V. So E_corr = 0.128 − (−1)(−0.198) = −0.070 eV.

E_defect − E_perfect = −940.7147 − (−956.7696) = 16.055 eV.

With the second sampling of k the same atoms gave this.

```
   1 F= -.94076162E+03 E0= -.94076162E+03  d E =-.419916E-11  mag=    18.0000
```

There the difference is −940.7616 − (−956.8198) = 16.058 eV. The error bar is √(0.003² + 0.077² + 0.001²), which is rounded to 0.08 eV.

Against the pure elements, with E_F = 0, E_f = 16.055 + (−0.070) + (−33.664) − (−22.533) + (−1)(4.530) = 0.32 ± 0.08 eV. It becomes 0.32 + (−10.33) − (−11.46) = 1.45 eV when Cr-rich and 0.32 + (−10.14) − (−11.46) = 1.65 eV when Cr-poor.

##### Its transition levels

Its lowest states cross where E_F = (−0.62 − (−1.25))/1 = 0.64 eV, from +1 to 0 and E_F = (0.32 − (−0.62))/1 = 0.94 eV, from 0 to −1.

#### The Nb-on-Cr substitute, on site Cr1

##### Charge +1, started with one In oxidised by two

VASP printed this energy after each step of the relaxation, in eV, and then these last iterations.

```
   1 F= -.97163555E+03 E0= -.97163554E+03  d E =-.291033E-04  mag=    14.0011
   1 F= -.97466852E+03 E0= -.97466852E+03  d E =-.974669E+03  mag=    14.0000
   2 F= -.97466474E+03 E0= -.97466474E+03  d E =-.974665E+03  mag=    14.0000
   3 F= -.97536403E+03 E0= -.97536403E+03  d E =-.975364E+03  mag=    14.0000
   4 F= -.97540589E+03 E0= -.97540589E+03  d E =-.975406E+03  mag=    14.0000
   5 F= -.97554738E+03 E0= -.97554738E+03  d E =-.975547E+03  mag=    14.0000
   6 F= -.97554406E+03 E0= -.97554406E+03  d E =-.975544E+03  mag=    14.0000
   7 F= -.97556703E+03 E0= -.97556703E+03  d E =-.975567E+03  mag=    14.0000
   8 F= -.97556713E+03 E0= -.97556713E+03  d E =-.975567E+03  mag=    14.0000
   9 F= -.97557045E+03 E0= -.97557045E+03  d E =-.975570E+03  mag=    14.0000
  10 F= -.97557096E+03 E0= -.97557096E+03  d E =-.975571E+03  mag=    14.0000
  11 F= -.97557137E+03 E0= -.97557137E+03  d E =-.975571E+03  mag=    14.0000
   1 F= -.97557136E+03 E0= -.97557136E+03  d E =-.160013E-25  mag=    14.0000

       N       E                     dE             d eps       ncg     rms          rms(c)
...
DAV:   3    -0.975588421433E+03    0.11430E-01   -0.12094E-02  2160   0.873E-01    0.949E-01
DAV:   4    -0.975570752352E+03    0.17669E-01   -0.31558E-02  2040   0.143E+00    0.420E-01
DAV:   5    -0.975571662698E+03   -0.91035E-03   -0.22314E-02  2200   0.627E-01    0.323E-01
DAV:   6    -0.975571544162E+03    0.11854E-03   -0.33829E-03  2016   0.329E-01    0.230E-01
DAV:   7    -0.975571367780E+03    0.17638E-03   -0.23605E-03  1688   0.238E-01    0.142E-01
DAV:   8    -0.975571361385E+03    0.63955E-05   -0.33232E-04   760   0.182E-01
   1 F= -.97557136E+03 E0= -.97557136E+03  d E =-.160013E-25  mag=    14.0000

  free  energy   TOTEN  =      -975.57136138 eV
  energy  without entropy=     -975.57136138  energy(sigma->0) =     -975.57136138
```

It has 2 holes more than the nominal charges would give. It started from the atoms of charge 0, with that cation's neighbours drawn in. In 13 steps F fell by 3.94 eV, E0 ended at −975.5714 eV, and the largest force ended at 0.061 eV/Å. The cell's moment is 14.00 μB, against 16.00 without the defect. The relaxation and the second sampling of k took 39 min of wall time on 16 CPU cores.

Its atoms are O 1 to 40, Cr 41 to 47, Nb 48, In 49 to 56 and Er 57 to 64. These are the relaxed atoms nearest to the defect, and any others that moved far, with the moments that VASP found in their spheres.

| Atom | From the defect (Å) | Offset x, y, z (Å) | Moved (Å) | Moment (μB) |
|---|---|---|---|---|
| Nb48 (the defect's) | 0.00 | 0.00 0.00 0.00 | 0.06 | 0.00 |
| O31 | 1.92 | −0.04 −1.18 1.52 | 0.15 | 0.00 |
| O4 | 1.94 | 1.46 −1.09 −0.68 | 0.06 | 0.02 |
| O22 | 1.99 | −1.60 −0.86 −0.80 | 0.12 | −0.01 |
| O12 | 2.02 | 0.09 1.08 −1.71 | 0.11 | 0.00 |
| O21 | 2.04 | 1.45 1.25 0.69 | 0.09 | −0.01 |
| O10 | 2.10 | −1.52 1.03 1.01 | 0.04 | 0.01 |
| Cr45 | 2.95 | 2.95 0.02 0.03 | 0.08 | 1.95 |
| Cr42 | 3.07 | −3.07 0.02 0.05 | 0.06 | 1.94 |
| In52 | 3.29 | −1.53 −0.54 2.86 | 0.04 | 0.01 |
| O29 | 3.34 | 2.82 −1.02 1.47 | 0.04 | −0.09 |
| Er60 | 3.37 | 1.45 −0.63 −2.97 | 0.10 | 0.03 |
| O3 | 3.38 | 2.78 1.07 −1.60 | 0.07 | 0.00 |
| Er61 | 3.44 | 1.44 −2.79 1.39 | 0.07 | 0.02 |

VASP's levels round the last filled one were these, in eV.

```
 spin component 1
 k-point     1 :       0.2300    0.3120    0.2920
  band No.  band energies     occupation
    264       4.1565      1.00000
    265       4.1736      1.00000
    266       4.2445      1.00000
    267       4.2924      1.00000
    268       4.3518      1.00000
    269       4.3724      1.00000
    270       5.6932      0.00000
    271       5.7882      0.00000
    272       5.8418      0.00000
    273       5.8526      0.00000
    274       5.9079      0.00000
    275       6.0272      0.00000
 spin component 2
 k-point     1 :       0.2300    0.3120    0.2920
  band No.  band energies     occupation
    250       3.5736      1.00000
    251       3.5836      1.00000
    252       3.5983      1.00000
    253       3.6921      1.00000
    254       3.7025      1.00000
    255       3.8746      1.00000
    256       7.2067      0.00000
    257       7.3301      0.00000
    258       7.3752      0.00000
    259       7.3885      0.00000
    260       7.4764      0.00000
    261       7.5335      0.00000
```

The mean potential at the atoms differs from the perfect cell's so that +0.065 eV is added to each, and the perfect cell's highest filled level, 4.390 eV, is taken away. The shares are from VASP's projections on the atoms.

| Spin | Band | Level (eV) | Filling | Atoms spanned | Largest shares |
|---|---|---|---|---|---|
| up | 269 | 0.05 | 1.00 | 12.5 | Cr47 20%, Cr46 13%, O25 9% |
| up | 270 | 1.37 | 0.00 | 4 | Cr45 47%, O29 9%, Cr41 9% |
| down | 255 | −0.45 | 1.00 | 25.7 | O25 10%, O24 9%, O5 6% |
| down | 256 | 2.88 | 0.00 | 5.3 | Cr45 29%, Nb48 25%, Cr41 13% |

VASP's potentials at the atoms were these, in eV.

```
       1 -73.4853       2 -73.5991       3 -72.7776       4 -73.4091       5 -72.6193
       6 -73.3392       7 -73.1156       8 -72.7848       9 -73.2019      10 -73.4746
      11 -73.1478      12 -73.2201      13 -72.8136      14 -73.1726      15 -73.4430
      16 -73.1341      17 -72.7850      18 -72.9421      19 -72.8255      20 -72.8441
      21 -73.3927      22 -73.5017      23 -72.7615      24 -72.6725      25 -72.5679
      26 -73.2616      27 -73.1049      28 -72.8170      29 -73.1427      30 -73.2987
      31 -73.0974      32 -72.7723      33 -72.8149      34 -73.1266      35 -73.4370
      36 -73.1523      37 -72.8067      38 -72.8964      39 -72.8371      40 -72.8514
      41-157.3179      42-157.3792      43-157.3305      44-157.2975      45-157.4757
      46-157.2954      47-157.2636      48 -41.2866      49-100.0329      50 -99.9285
      51-100.0522      52-100.0118      53-100.0877      54 -99.9457      55-100.0891
      56 -99.9252      57 -35.1265      58 -35.4493      59 -35.4588      60 -35.2935
      61 -35.1415      62 -35.5716      63 -35.4379      64 -35.1842
```

The point-charge model gives +0.128 eV for the images. Beyond 4.82 Å the 27 far atoms' potentials differ from the model's by +0.065 V, with a scatter of 0.045 V. So E_corr = 0.128 − (+1)(0.065) = +0.063 eV.

E_defect − E_perfect = −975.5714 − (−956.7696) = −18.802 eV.

With the second sampling of k the same atoms gave this.

```
   1 F= -.97561216E+03 E0= -.97561216E+03  d E =-.520663E-49  mag=    14.0000
```

There the difference is −975.6122 − (−956.8198) = −18.792 eV. The error bar is √(0.009² + 0.045² + 0.001²), which is rounded to 0.05 eV.

Against the pure elements, with E_F = 0, E_f = −18.802 + (0.063) + (−12.548) − (−24.536) + (+1)(4.530) = −2.22 ± 0.05 eV. It becomes −2.22 + (−7.40) − (−9.66) = 0.04 eV when Cr-rich and −2.22 + (−7.59) − (−9.66) = −0.15 eV when Cr-poor.

##### Charge 0

VASP printed this energy after each step of the relaxation, in eV, and then these last iterations.

```
   1 F= -.96891063E+03 E0= -.96891063E+03  d E =-.795754E-05  mag=    14.9990
   1 F= -.96985733E+03 E0= -.96985717E+03  d E =-.969857E+03  mag=    15.0000
   2 F= -.97001037E+03 E0= -.97001031E+03  d E =-.970010E+03  mag=    15.0000
   3 F= -.97013128E+03 E0= -.97013128E+03  d E =-.970131E+03  mag=    15.0000
   4 F= -.97018058E+03 E0= -.97018058E+03  d E =-.970181E+03  mag=    15.0000
   5 F= -.97021413E+03 E0= -.97021413E+03  d E =-.970214E+03  mag=    15.0000
   6 F= -.97022078E+03 E0= -.97022078E+03  d E =-.970221E+03  mag=    15.0000
   7 F= -.97022625E+03 E0= -.97022625E+03  d E =-.970226E+03  mag=    15.0000
   8 F= -.97022745E+03 E0= -.97022745E+03  d E =-.970227E+03  mag=    15.0000
   9 F= -.97022860E+03 E0= -.97022860E+03  d E =-.970229E+03  mag=    15.0000
  10 F= -.97022826E+03 E0= -.97022826E+03  d E =-.970228E+03  mag=    15.0000
  11 F= -.97022926E+03 E0= -.97022926E+03  d E =-.970229E+03  mag=    15.0000
   1 F= -.97022914E+03 E0= -.97022914E+03  d E =-.131846E-15  mag=    15.0000

       N       E                     dE             d eps       ncg     rms          rms(c)
...
DAV:   4    -0.970233817263E+03    0.44705E-01   -0.49806E-02  2168   0.180E+00    0.693E-01
DAV:   5    -0.970229065610E+03    0.47517E-02   -0.73112E-02  2240   0.133E+00    0.565E-01
DAV:   6    -0.970230136206E+03   -0.10706E-02   -0.18034E-02  2208   0.674E-01    0.390E-01
DAV:   7    -0.970229367036E+03    0.76917E-03   -0.37258E-03  1792   0.309E-01    0.292E-01
DAV:   8    -0.970229078897E+03    0.28814E-03   -0.47604E-03  1872   0.288E-01    0.205E-01
DAV:   9    -0.970229137398E+03   -0.58501E-04   -0.77968E-04  1136   0.201E-01
   1 F= -.97022914E+03 E0= -.97022914E+03  d E =-.131846E-15  mag=    15.0000

  free  energy   TOTEN  =      -970.22913740 eV
  energy  without entropy=     -970.22913740  energy(sigma->0) =     -970.22913740
```

It has 1 hole more than the nominal charges would give. It started from PET-OMat's structure, with the bonds round one or two ions bent to hold the extra charge, slightly shaken. In 13 steps F fell by 1.32 eV, E0 ended at −970.2291 eV, and the largest force ended at 0.058 eV/Å. The cell's moment is 15.00 μB, against 16.00 without the defect. The relaxation and the second sampling of k took 25 min of wall time on 16 CPU cores.

Its atoms are O 1 to 40, Cr 41 to 47, Nb 48, In 49 to 56 and Er 57 to 64. These are the relaxed atoms nearest to the defect, and any others that moved far, with the moments that VASP found in their spheres.

| Atom | From the defect (Å) | Offset x, y, z (Å) | Moved (Å) | Moment (μB) |
|---|---|---|---|---|
| Nb48 (the defect's) | 0.00 | 0.00 0.00 0.00 | 0.06 | 0.00 |
| O31 | 1.93 | 0.06 −1.12 1.56 | 0.11 | 0.00 |
| O22 | 1.93 | −1.52 −0.90 −0.79 | 0.11 | 0.00 |
| O4 | 1.96 | 1.50 −1.06 −0.68 | 0.07 | 0.02 |
| O12 | 2.04 | 0.13 1.09 −1.71 | 0.13 | 0.00 |
| O10 | 2.06 | −1.44 1.09 0.98 | 0.09 | 0.00 |
| O21 | 2.09 | 1.51 1.27 0.68 | 0.09 | −0.01 |
| Cr45 | 2.98 | 2.98 0.04 0.04 | 0.07 | 1.94 |
| Cr42 | 3.02 | −3.02 0.10 0.02 | 0.11 | 2.65 |
| In52 | 3.29 | −1.51 −0.54 2.87 | 0.06 | 0.01 |
| Er60 | 3.36 | 1.49 −0.62 −2.95 | 0.09 | 0.03 |
| O29 | 3.38 | 2.87 −1.04 1.45 | 0.06 | −0.08 |
| O3 | 3.42 | 2.82 1.09 −1.59 | 0.08 | 0.00 |
| Er61 | 3.45 | 1.48 −2.79 1.40 | 0.07 | 0.02 |

VASP's levels round the last filled one were these, in eV.

```
 spin component 1
 k-point     1 :       0.2300    0.3120    0.2920
  band No.  band energies     occupation
    265       4.2673      1.00000
    266       4.3291      1.00000
    267       4.3429      1.00000
    268       4.5762      1.00000
    269       4.9226      1.00000
    270       5.0357      1.00000
    271       5.7437      0.00000
    272       5.8102      0.00000
    273       5.8288      0.00000
    274       5.9292      0.00000
    275       5.9831      0.00000
    276       6.0547      0.00000
 spin component 2
 k-point     1 :       0.2300    0.3120    0.2920
  band No.  band energies     occupation
    250       3.6038      1.00000
    251       3.6468      1.00000
    252       3.6906      1.00000
    253       3.7002      1.00000
    254       3.7892      1.00000
    255       3.9594      1.00000
    256       7.3045      0.00000
    257       7.3523      0.00000
    258       7.3711      0.00000
    259       7.4976      0.00000
    260       7.5626      0.00000
    261       7.5861      0.00000
```

The mean potential at the atoms differs from the perfect cell's so that +0.005 eV is added to each, and the perfect cell's highest filled level, 4.390 eV, is taken away. The shares are from VASP's projections on the atoms.

| Spin | Band | Level (eV) | Filling | Atoms spanned | Largest shares |
|---|---|---|---|---|---|
| up | 268 | 0.19 | 1.00 | 2.1 | Cr42 67%, O24 8%, Cr41 4% |
| up | 269 | 0.54 | 1.00 | 2.5 | Cr42 62%, O24 9%, O23 6% |
| up | 270 | 0.65 | 1.00 | 2.3 | Cr42 63%, O9 17%, O23 3% |
| up | 271 | 1.36 | 0.00 | 7.1 | Cr45 30%, Cr44 12%, Cr43 12% |
| down | 255 | −0.43 | 1.00 | 16 | O9 16%, O24 14%, O18 6% |
| down | 256 | 2.92 | 0.00 | 4.8 | Cr45 41%, Nb48 13%, Cr44 10% |

But the nominal charges don't describe this state. The highest filled orbital is led by Cr42, where an electron's potential energy has changed by +2.2 eV, so that ion has been reduced.

E_defect − E_perfect = −970.2291 − (−956.7696) = −13.460 eV.

With the second sampling of k the same atoms gave this.

```
   1 F= -.97027111E+03 E0= -.97027111E+03  d E =-.997005E-20  mag=    15.0000
```

There the difference is −970.2711 − (−956.8198) = −13.451 eV. The error bar is √(0.008² + 0.001²), which is rounded to 0.01 eV.

Against the pure elements, with E_F = 0, E_f = −13.460 + (−12.548) − (−24.536) = −1.47 ± 0.01 eV. It becomes −1.47 + (−7.40) − (−9.66) = 0.79 eV when Cr-rich and −1.47 + (−7.59) − (−9.66) = 0.60 eV when Cr-poor.

##### Charge −1

VASP printed this energy after each step of the relaxation, in eV, and then these last iterations.

```
   1 F= -.96314022E+03 E0= -.96313834E+03  d E =-.375594E-02  mag=    16.0008
   1 F= -.96377925E+03 E0= -.96377925E+03  d E =-.963779E+03  mag=    16.0010
   2 F= -.96468600E+03 E0= -.96468600E+03  d E =-.964686E+03  mag=    16.0012
   3 F= -.96473122E+03 E0= -.96473122E+03  d E =-.964731E+03  mag=    16.0010
   4 F= -.96489664E+03 E0= -.96489664E+03  d E =-.964897E+03  mag=    15.9991
   5 F= -.96489975E+03 E0= -.96489975E+03  d E =-.964900E+03  mag=    15.9990
   6 F= -.96490513E+03 E0= -.96490513E+03  d E =-.964905E+03  mag=    16.0007
   7 F= -.96490609E+03 E0= -.96490609E+03  d E =-.964906E+03  mag=    15.9998
   8 F= -.96490746E+03 E0= -.96490746E+03  d E =-.964907E+03  mag=    15.9996
   9 F= -.96490792E+03 E0= -.96490792E+03  d E =-.964908E+03  mag=    15.9999
  10 F= -.96490915E+03 E0= -.96490915E+03  d E =-.964909E+03  mag=    16.0003
  11 F= -.96490771E+03 E0= -.96490771E+03  d E =-.964908E+03  mag=    15.9992
  12 F= -.96490925E+03 E0= -.96490925E+03  d E =-.964909E+03  mag=    16.0000
   1 F= -.96490936E+03 E0= -.96490936E+03  d E =-.141186E-37  mag=    16.0000

       N       E                     dE             d eps       ncg     rms          rms(c)
...
DAV:   6    -0.964911628762E+03    0.15845E-02   -0.18252E-02  2240   0.765E-01    0.645E-01
DAV:   7    -0.964909260269E+03    0.23685E-02   -0.13730E-02  1928   0.436E-01    0.396E-01
DAV:   8    -0.964909640563E+03   -0.38029E-03   -0.10520E-02  1984   0.420E-01    0.305E-01
DAV:   9    -0.964909482913E+03    0.15765E-03   -0.16458E-03  1376   0.294E-01    0.200E-01
DAV:  10    -0.964909363515E+03    0.11940E-03   -0.27509E-03  1560   0.189E-01    0.981E-02
DAV:  11    -0.964909363428E+03    0.87617E-07   -0.35319E-04   816   0.144E-01
   1 F= -.96490936E+03 E0= -.96490936E+03  d E =-.141186E-37  mag=    16.0000

  free  energy   TOTEN  =      -964.90936343 eV
  energy  without entropy=     -964.90936343  energy(sigma->0) =     -964.90936343
```

At this charge every ion could keep its nominal one. It started from the perfect crystal's positions, slightly shaken. In 14 steps F fell by 1.77 eV, E0 ended at −964.9094 eV, and the largest force ended at 0.074 eV/Å. The cell's moment is 16.00 μB, against 16.00 without the defect. The relaxation and the second sampling of k took 30 min of wall time on 16 CPU cores.

Its atoms are O 1 to 40, Cr 41 to 47, Nb 48, In 49 to 56 and Er 57 to 64. These are the relaxed atoms nearest to the defect, and any others that moved far, with the moments that VASP found in their spheres.

| Atom | From the defect (Å) | Offset x, y, z (Å) | Moved (Å) | Moment (μB) |
|---|---|---|---|---|
| Nb48 (the defect's) | 0.00 | 0.00 0.00 0.00 | 0.05 | 0.01 |
| O31 | 1.92 | −0.01 −1.17 1.53 | 0.14 | 0.00 |
| O4 | 1.94 | 1.45 −1.07 −0.71 | 0.08 | 0.01 |
| O22 | 1.95 | −1.54 −0.88 −0.83 | 0.12 | 0.00 |
| O21 | 2.04 | 1.41 1.30 0.70 | 0.14 | 0.00 |
| O12 | 2.05 | 0.09 1.12 −1.71 | 0.14 | 0.00 |
| O10 | 2.09 | −1.50 1.06 0.99 | 0.07 | 0.00 |
| Cr45 | 2.94 | 2.93 0.09 0.01 | 0.11 | 2.64 |
| Cr42 | 3.05 | −3.05 0.08 0.00 | 0.11 | 2.65 |
| In52 | 3.28 | −1.54 −0.54 2.84 | 0.05 | 0.01 |
| Er60 | 3.36 | 1.46 −0.60 −2.96 | 0.09 | 0.03 |
| O29 | 3.40 | 2.85 −1.12 1.49 | 0.08 | 0.01 |
| O3 | 3.42 | 2.76 1.11 −1.68 | 0.12 | 0.01 |
| Er61 | 3.44 | 1.50 −2.76 1.39 | 0.07 | 0.01 |

VASP's levels round the last filled one were these, in eV.

```
 spin component 1
 k-point     1 :       0.2300    0.3120    0.2920
  band No.  band energies     occupation
    266       4.4557      1.00000
    267       4.6445      1.00000
    268       4.8165      1.00000
    269       4.9493      1.00000
    270       5.0266      1.00000
    271       5.1177      1.00000
    272       5.7258      0.00000
    273       5.7701      0.00000
    274       5.8993      0.00000
    275       5.9451      0.00000
    276       6.1381      0.00000
    277       7.7633      0.00000
 spin component 2
 k-point     1 :       0.2300    0.3120    0.2920
  band No.  band energies     occupation
    250       3.6533      1.00000
    251       3.6746      1.00000
    252       3.7124      1.00000
    253       3.8180      1.00000
    254       3.9498      1.00000
    255       4.0145      1.00000
    256       7.3043      0.00000
    257       7.3199      0.00000
    258       7.4944      0.00000
    259       7.5378      0.00000
    260       7.6400      0.00000
    261       7.7698      0.00000
```

The mean potential at the atoms differs from the perfect cell's so that −0.054 eV is added to each, and the perfect cell's highest filled level, 4.390 eV, is taken away. The shares are from VASP's projections on the atoms.

| Spin | Band | Level (eV) | Filling | Atoms spanned | Largest shares |
|---|---|---|---|---|---|
| up | 267 | 0.20 | 1.00 | 2.4 | Cr42 63%, O24 8%, Cr45 5% |
| up | 268 | 0.37 | 1.00 | 2.6 | Cr45 61%, O3 8%, O29 6% |
| up | 269 | 0.51 | 1.00 | 2.8 | Cr42 58%, O24 9%, O23 6% |
| up | 270 | 0.58 | 1.00 | 3.9 | Cr45 46%, Cr42 16%, O29 15% |
| up | 271 | 0.67 | 1.00 | 3.5 | Cr42 50%, O9 14%, Cr45 11% |
| up | 272 | 1.28 | 0.00 | 6.6 | Cr43 24%, Cr47 23%, Cr44 16% |
| down | 255 | −0.43 | 1.00 | 8.9 | O29 29%, O2 12%, O9 7% |
| down | 256 | 2.86 | 0.00 | 4.9 | Cr43 29%, Cr44 25%, Cr47 21% |

But the nominal charges don't describe this state. The highest filled orbital is led by Cr42, where an electron's potential energy has changed by +2.2 eV, so that ion has been reduced.

VASP's potentials at the atoms were these, in eV.

```
       1 -72.9575       2 -73.0715       3 -72.5621       4 -73.2826       5 -72.6974
       6 -73.4404       7 -73.2416       8 -72.8773       9 -72.0963      10 -73.3650
      11 -72.9843      12 -73.1701      13 -72.8896      14 -73.2336      15 -73.4890
      16 -73.2113      17 -72.8394      18 -72.9074      19 -72.8905      20 -72.9030
      21 -73.2096      22 -73.2634      23 -72.5581      24 -72.3949      25 -72.6695
      26 -73.3034      27 -73.2072      28 -72.8977      29 -72.0043      30 -73.0751
      31 -73.0951      32 -72.6710      33 -72.8139      34 -73.1779      35 -73.4855
      36 -73.2524      37 -72.8445      38 -72.9141      39 -72.9081      40 -72.9376
      41-157.0542      42-155.0667      43-157.3544      44-157.3774      45-155.2182
      46-157.3187      47-157.3511      48 -41.1701      49-100.1549      50-100.0188
      51-100.1006      52 -99.9859      53-100.2347      54-100.0576      55-100.1632
      56 -99.8544      57 -35.0935      58 -35.3937      59 -35.5526      60 -35.4211
      61 -35.0815      62 -35.6086      63 -35.5341      64 -35.3090
```

The point-charge model gives +0.128 eV for the images. Beyond 4.82 Å the 27 far atoms' potentials differ from the model's by 0.000 V, with a scatter of 0.090 V. So E_corr = 0.128 − (−1)(0.000) = +0.128 eV.

E_defect − E_perfect = −964.9094 − (−956.7696) = −8.140 eV.

With the second sampling of k the same atoms gave this.

```
   1 F= -.96495708E+03 E0= -.96495708E+03  d E =-.542332E-13  mag=    16.0000
```

There the difference is −964.9571 − (−956.8198) = −8.137 eV. The error bar is √(0.003² + 0.090² + 0.001²), which is rounded to 0.09 eV.

Against the pure elements, with E_F = 0, E_f = −8.140 + (0.128) + (−12.548) − (−24.536) + (−1)(4.530) = −0.55 ± 0.09 eV. It becomes −0.55 + (−7.40) − (−9.66) = 1.71 eV when Cr-rich and −0.55 + (−7.59) − (−9.66) = 1.52 eV when Cr-poor.

##### Its transition levels

Its lowest states cross where E_F = (−1.47 − (−2.22))/1 = 0.75 eV, from +1 to 0 and E_F = (−0.55 − (−1.47))/1 = 0.92 eV, from 0 to −1.

#### The H interstitial, from void 8

##### Charge +1

VASP printed this energy after each step of the relaxation, in eV, and then these last iterations.

```
   1 F= -.96620971E+03 E0= -.96620971E+03  d E =-.127015E-84  mag=    15.9979
   1 F= -.96638494E+03 E0= -.96638494E+03  d E =-.966385E+03  mag=    16.0000
   2 F= -.96647742E+03 E0= -.96647742E+03  d E =-.966477E+03  mag=    16.0000
   3 F= -.96649300E+03 E0= -.96649300E+03  d E =-.966493E+03  mag=    16.0000
   4 F= -.96650027E+03 E0= -.96650027E+03  d E =-.966500E+03  mag=    16.0000
   5 F= -.96650068E+03 E0= -.96650068E+03  d E =-.966501E+03  mag=    16.0000
   6 F= -.96650158E+03 E0= -.96650158E+03  d E =-.966502E+03  mag=    16.0000
   1 F= -.96650152E+03 E0= -.96650152E+03  d E =-.557861E-31  mag=    16.0000
   1 F= -.96650189E+03 E0= -.96650189E+03  d E =-.242401E-30  mag=    16.0000

       N       E                     dE             d eps       ncg     rms          rms(c)
...
DAV:   3    -0.966514201396E+03    0.32161E-01   -0.28819E-02  1928   0.179E+00    0.866E-01
DAV:   4    -0.966500824018E+03    0.13377E-01   -0.52264E-02  2160   0.179E+00    0.446E-01
DAV:   5    -0.966502414979E+03   -0.15910E-02   -0.23194E-02  2024   0.761E-01    0.319E-01
DAV:   6    -0.966501935806E+03    0.47917E-03   -0.45656E-03  1824   0.367E-01    0.190E-01
DAV:   7    -0.966501811485E+03    0.12432E-03   -0.14203E-03  1232   0.248E-01    0.139E-01
DAV:   8    -0.966501886666E+03   -0.75181E-04   -0.11878E-03   936   0.178E-01
   1 F= -.96650189E+03 E0= -.96650189E+03  d E =-.242401E-30  mag=    16.0000

  free  energy   TOTEN  =      -966.50188667 eV
  energy  without entropy=     -966.50188667  energy(sigma->0) =     -966.50188667
```

At this charge every ion could keep its nominal one. It started from PET-OMat's structure, slightly shaken. In 9 steps F fell by 0.29 eV, E0 ended at −966.5019 eV, and the largest force ended at 0.038 eV/Å. The cell's moment is 16.00 μB, against 16.00 without the defect. The relaxation and the second sampling of k took 14 min of wall time on 16 CPU cores.

Its atoms are H 1, O 2 to 41, Cr 42 to 49, In 50 to 57 and Er 58 to 65. These are the relaxed atoms nearest to the defect, and any others that moved far, with the moments that VASP found in their spheres.

| Atom | From the defect (Å) | Offset x, y, z (Å) | Moved (Å) | Moment (μB) |
|---|---|---|---|---|
| H1 (the defect's) | 0.00 | 0.00 0.00 0.00 |  | 0.00 |
| O25 | 0.97 | 0.03 0.95 0.21 | 0.11 | 0.00 |
| O35 | 2.21 | −1.33 −0.29 −1.74 | 0.04 | −0.08 |
| O28 | 2.27 | 1.42 −0.28 −1.75 | 0.03 | −0.08 |
| O38 | 2.37 | −1.41 −1.71 0.84 | 0.06 | 0.00 |
| O40 | 2.43 | 1.50 −1.71 0.84 | 0.06 | 0.00 |
| Er65 | 2.53 | 0.04 1.45 −2.07 | 0.15 | 0.03 |
| Er58 | 2.55 | 0.04 −0.77 2.43 | 0.15 | 0.03 |
| Cr42 | 2.70 | −1.47 2.05 0.99 | 0.06 | 1.96 |
| Cr43 | 2.74 | 1.55 2.04 0.98 | 0.06 | 1.97 |
| O12 | 2.93 | −1.35 0.98 2.41 | 0.04 | −0.09 |
| Er63 | 2.94 | 0.04 −2.92 −0.38 | 0.03 | −0.01 |
| O10 | 2.97 | 1.43 0.98 2.41 | 0.05 | −0.09 |
| In51 | 3.06 | −2.91 −0.83 −0.43 | 0.02 | 0.03 |

VASP's levels round the last filled one were these, in eV.

```
 spin component 1
 k-point     1 :       0.2300    0.3120    0.2920
  band No.  band energies     occupation
    267       4.2174      1.00000
    268       4.2437      1.00000
    269       4.3056      1.00000
    270       4.3593      1.00000
    271       4.4087      1.00000
    272       4.4326      1.00000
    273       5.7375      0.00000
    274       5.8079      0.00000
    275       5.8745      0.00000
    276       5.9216      0.00000
    277       5.9586      0.00000
    278       6.0202      0.00000
 spin component 2
 k-point     1 :       0.2300    0.3120    0.2920
  band No.  band energies     occupation
    251       3.6316      1.00000
    252       3.6433      1.00000
    253       3.6764      1.00000
    254       3.7543      1.00000
    255       3.7769      1.00000
    256       3.9438      1.00000
    257       7.3634      0.00000
    258       7.3826      0.00000
    259       7.4548      0.00000
    260       7.4658      0.00000
    261       7.5263      0.00000
    262       7.6129      0.00000
```

The mean potential at the atoms differs from the perfect cell's so that −0.001 eV is added to each, and the perfect cell's highest filled level, 4.390 eV, is taken away. The shares are from VASP's projections on the atoms.

| Spin | Band | Level (eV) | Filling | Atoms spanned | Largest shares |
|---|---|---|---|---|---|
| up | 272 | 0.04 | 1.00 | 10.4 | Cr47 20%, Cr46 18%, O5 11% |
| up | 273 | 1.35 | 0.00 | 6.9 | Cr43 28%, Cr42 22%, Cr46 6% |
| down | 256 | −0.45 | 1.00 | 25.1 | O5 12%, O26 8%, O6 5% |
| down | 257 | 2.97 | 0.00 | 4.3 | Cr43 39%, Cr42 25%, Cr46 11% |

VASP's potentials at the atoms were these, in eV.

```
       1 -36.9369       2 -73.1774       3 -73.4307       4 -72.7048       5 -72.5257
       6 -72.5935       7 -73.1981       8 -73.0918       9 -72.7945      10 -73.1424
      11 -73.2522      12 -73.1326      13 -72.7212      14 -72.7765      15 -73.0893
      16 -73.3256      17 -73.0975      18 -72.7570      19 -72.7519      20 -72.7657
      21 -72.7492      22 -73.2966      23 -73.4415      24 -72.7085      25 -74.4632
      26 -72.5471      27 -73.1739      28 -73.0173      29 -72.6757      30 -73.0661
      31 -73.2466      32 -73.0657      33 -72.7106      34 -72.6722      35 -73.0216
      36 -73.3154      37 -73.0973      38 -72.8007      39 -72.8093      40 -72.7967
      41 -72.8060      42-157.4754      43-157.4849      44-157.2279      45-157.2355
      46-157.2405      47-157.2403      48-157.2454      49-157.2437      50-100.0338
      51 -99.8614      52 -99.9543      53 -99.8815      54-100.0409      55 -99.8601
      56 -99.9582      57 -99.8766      58 -35.1310      59 -35.3912      60 -35.4033
      61 -35.0332      62 -35.0739      63 -35.4231      64 -35.4007      65 -35.1828
```

The point-charge model gives +0.128 eV for the images. Beyond 4.82 Å the 25 far atoms' potentials differ from the model's by −0.026 V, with a scatter of 0.021 V. So E_corr = 0.128 − (+1)(−0.026) = +0.154 eV.

E_defect − E_perfect = −966.5019 − (−956.7696) = −9.732 eV.

With the second sampling of k the same atoms gave this.

```
   1 F= -.96655040E+03 E0= -.96655040E+03  d E =-.139338E-30  mag=    16.0000
```

There the difference is −966.5504 − (−956.8198) = −9.731 eV. The error bar is √(0.002² + 0.021² + 0.001²), which is rounded to 0.02 eV.

Against the pure elements, with E_F = 0, E_f = −9.732 + (0.154) − (−3.410) + (+1)(4.530) = −1.64 ± 0.02 eV. It becomes −1.64 − (−1.58) = −0.06 eV when Cr-rich and −1.64 − (−1.58) = −0.06 eV when Cr-poor.

##### Charge 0

VASP printed this energy after each step of the relaxation, in eV, and then these last iterations.

```
   1 F= -.96014612E+03 E0= -.96014612E+03  d E =-.166666E-05  mag=    16.9991
   1 F= -.96083412E+03 E0= -.96083412E+03  d E =-.960834E+03  mag=    17.0000
   2 F= -.96098762E+03 E0= -.96098762E+03  d E =-.960988E+03  mag=    17.0000
   3 F= -.96105293E+03 E0= -.96105293E+03  d E =-.961053E+03  mag=    17.0000
   4 F= -.96106778E+03 E0= -.96106778E+03  d E =-.961068E+03  mag=    17.0000
   5 F= -.96113055E+03 E0= -.96113055E+03  d E =-.961131E+03  mag=    17.0000
   6 F= -.96114202E+03 E0= -.96114202E+03  d E =-.961142E+03  mag=    17.0000
   7 F= -.96114711E+03 E0= -.96114711E+03  d E =-.961147E+03  mag=    17.0000
   8 F= -.96114904E+03 E0= -.96114904E+03  d E =-.961149E+03  mag=    17.0000
   9 F= -.96114946E+03 E0= -.96114946E+03  d E =-.961149E+03  mag=    17.0000
  10 F= -.96114975E+03 E0= -.96114975E+03  d E =-.961150E+03  mag=    17.0000
   1 F= -.96115048E+03 E0= -.96115048E+03  d E =-.458847E-34  mag=    17.0000

       N       E                     dE             d eps       ncg     rms          rms(c)
...
DAV:   4    -0.961152311911E+03    0.19277E-01   -0.21596E-02  2128   0.123E+00    0.509E-01
DAV:   5    -0.961150441014E+03    0.18709E-02   -0.29045E-02  2192   0.892E-01    0.299E-01
DAV:   6    -0.961150805040E+03   -0.36403E-03   -0.72087E-03  2232   0.456E-01    0.266E-01
DAV:   7    -0.961150490554E+03    0.31449E-03   -0.11311E-03  1224   0.219E-01    0.170E-01
DAV:   8    -0.961150465899E+03    0.24655E-04   -0.18997E-03  1208   0.199E-01    0.106E-01
DAV:   9    -0.961150477339E+03   -0.11440E-04   -0.30724E-04   784   0.160E-01
   1 F= -.96115048E+03 E0= -.96115048E+03  d E =-.458847E-34  mag=    17.0000

  free  energy   TOTEN  =      -961.15047734 eV
  energy  without entropy=     -961.15047734  energy(sigma->0) =     -961.15047734
```

It has 1 electron more than the nominal charges would give. It started from PET-OMat's structure, with the bonds round one or two ions bent to hold the extra charge, slightly shaken. In 12 steps F fell by 1.00 eV, E0 ended at −961.1505 eV, and the largest force ended at 0.038 eV/Å. The cell's moment is 17.00 μB, against 16.00 without the defect. The relaxation and the second sampling of k took 31 min of wall time on 16 CPU cores.

Its atoms are H 1, O 2 to 41, Cr 42 to 49, In 50 to 57 and Er 58 to 65. These are the relaxed atoms nearest to the defect, and any others that moved far, with the moments that VASP found in their spheres.

| Atom | From the defect (Å) | Offset x, y, z (Å) | Moved (Å) | Moment (μB) |
|---|---|---|---|---|
| H1 (the defect's) | 0.00 | 0.00 0.00 0.00 |  | 0.00 |
| O25 | 0.97 | 0.12 0.94 0.22 | 0.12 | 0.00 |
| O35 | 2.13 | −1.22 −0.30 −1.72 | 0.05 | −0.08 |
| O38 | 2.31 | −1.30 −1.71 0.85 | 0.08 | 0.00 |
| O28 | 2.35 | 1.55 −0.28 −1.74 | 0.04 | −0.08 |
| Er65 | 2.52 | 0.16 1.45 −2.06 | 0.16 | 0.03 |
| O40 | 2.54 | 1.63 −1.75 0.85 | 0.04 | 0.00 |
| Er58 | 2.56 | 0.20 −0.74 2.44 | 0.14 | 0.02 |
| Cr42 | 2.65 | −1.36 2.04 1.01 | 0.08 | 1.97 |
| Cr43 | 2.81 | 1.65 2.06 0.97 | 0.08 | 2.65 |
| O12 | 2.88 | −1.28 0.93 2.40 | 0.08 | −0.09 |
| In51 | 2.95 | −2.80 −0.84 −0.42 | 0.01 | 0.02 |
| Er63 | 2.97 | 0.16 −2.95 −0.35 | 0.04 | 0.00 |
| O3 | 3.05 | −2.81 1.17 0.21 | 0.04 | −0.06 |

VASP's levels round the last filled one were these, in eV.

```
 spin component 1
 k-point     1 :       0.2300    0.3120    0.2920
  band No.  band energies     occupation
    268       4.3130      1.00000
    269       4.3529      1.00000
    270       4.3719      1.00000
    271       4.4600      1.00000
    272       4.7958      1.00000
    273       5.0968      1.00000
    274       5.7963      0.00000
    275       5.8670      0.00000
    276       5.8851      0.00000
    277       5.9558      0.00000
    278       6.0234      0.00000
    279       6.0738      0.00000
 spin component 2
 k-point     1 :       0.2300    0.3120    0.2920
  band No.  band energies     occupation
    251       3.6779      1.00000
    252       3.7040      1.00000
    253       3.7406      1.00000
    254       3.7840      1.00000
    255       3.9514      1.00000
    256       4.0029      1.00000
    257       7.4029      0.00000
    258       7.4323      0.00000
    259       7.4759      0.00000
    260       7.5507      0.00000
    261       7.6325      0.00000
    262       7.6668      0.00000
```

The mean potential at the atoms differs from the perfect cell's so that −0.061 eV is added to each, and the perfect cell's highest filled level, 4.390 eV, is taken away. The shares are from VASP's projections on the atoms.

| Spin | Band | Level (eV) | Filling | Atoms spanned | Largest shares |
|---|---|---|---|---|---|
| up | 272 | 0.35 | 1.00 | 2.7 | Cr43 59%, O10 9%, O24 8% |
| up | 273 | 0.65 | 1.00 | 2.6 | Cr43 59%, O10 19%, O23 3% |
| up | 274 | 1.35 | 0.00 | 8.6 | Cr48 20%, Cr45 19%, Cr42 14% |
| down | 256 | −0.45 | 1.00 | 7.7 | O10 32%, O23 12%, O13 5% |
| down | 257 | 2.95 | 0.00 | 3.8 | Cr48 37%, Cr45 35%, Cr44 5% |

E_defect − E_perfect = −961.1505 − (−956.7696) = −4.381 eV.

With the second sampling of k the same atoms gave this.

```
   1 F= -.96120059E+03 E0= -.96120059E+03  d E =-.224143E-46  mag=    17.0000
```

There the difference is −961.2006 − (−956.8198) = −4.381 eV. The error bar is √(0.000² + 0.001²), which is rounded to 0.01 eV.

Against the pure elements, with E_F = 0, E_f = −4.381 − (−3.410) = −0.97 ± 0.01 eV. It becomes −0.97 − (−1.58) = 0.61 eV when Cr-rich and −0.97 − (−1.58) = 0.61 eV when Cr-poor.

##### Charge −1

VASP printed this energy after each step of the relaxation, in eV, and then these last iterations.

```
   1 F= -.95456348E+03 E0= -.95456312E+03  d E =-.714627E-03  mag=    18.0010
   1 F= -.95534064E+03 E0= -.95534030E+03  d E =-.955341E+03  mag=    17.9996
   2 F= -.95554066E+03 E0= -.95554052E+03  d E =-.955541E+03  mag=    17.9998
   3 F= -.95564699E+03 E0= -.95564699E+03  d E =-.955647E+03  mag=    18.0004
   4 F= -.95569389E+03 E0= -.95569389E+03  d E =-.955694E+03  mag=    18.0000
   5 F= -.95572455E+03 E0= -.95572455E+03  d E =-.955725E+03  mag=    18.0001
   6 F= -.95573509E+03 E0= -.95573509E+03  d E =-.955735E+03  mag=    17.9998
   7 F= -.95574231E+03 E0= -.95574231E+03  d E =-.955742E+03  mag=    18.0000
   8 F= -.95574997E+03 E0= -.95574997E+03  d E =-.955750E+03  mag=    18.0001
   9 F= -.95575930E+03 E0= -.95575930E+03  d E =-.955759E+03  mag=    18.0000
  10 F= -.95576578E+03 E0= -.95576578E+03  d E =-.955766E+03  mag=    17.9999
  11 F= -.95577009E+03 E0= -.95577009E+03  d E =-.955770E+03  mag=    18.0001
  12 F= -.95577430E+03 E0= -.95577430E+03  d E =-.955774E+03  mag=    18.0000
  13 F= -.95577754E+03 E0= -.95577754E+03  d E =-.955778E+03  mag=    18.0000
  14 F= -.95577874E+03 E0= -.95577874E+03  d E =-.955779E+03  mag=    18.0000
  15 F= -.95577934E+03 E0= -.95577934E+03  d E =-.955779E+03  mag=    18.0000
  16 F= -.95577953E+03 E0= -.95577953E+03  d E =-.955780E+03  mag=    18.0000
  17 F= -.95577971E+03 E0= -.95577971E+03  d E =-.955780E+03  mag=    18.0000
   1 F= -.95577966E+03 E0= -.95577966E+03  d E =-.997596E-14  mag=    18.0000

       N       E                     dE             d eps       ncg     rms          rms(c)
DAV:   1    -0.955793982375E+03   -0.95579E+03   -0.55437E-01  2000   0.388E+00    0.986E-01
DAV:   2    -0.955791941160E+03    0.20412E-02   -0.78656E-02  2128   0.166E+00    0.754E-01
DAV:   3    -0.955783599531E+03    0.83416E-02   -0.63641E-03  2056   0.788E-01    0.492E-01
DAV:   4    -0.955779349820E+03    0.42497E-02   -0.12170E-02  2040   0.819E-01    0.224E-01
DAV:   5    -0.955779774729E+03   -0.42491E-03   -0.62411E-03  2104   0.363E-01    0.184E-01
DAV:   6    -0.955779660226E+03    0.11450E-03   -0.33064E-04   760   0.161E-01
   1 F= -.95577966E+03 E0= -.95577966E+03  d E =-.997596E-14  mag=    18.0000

  free  energy   TOTEN  =      -955.77966023 eV
  energy  without entropy=     -955.77966023  energy(sigma->0) =     -955.77966023
```

It has 2 electrons more than the nominal charges would give. It started from PET-OMat's structure, with the bonds round one or two ions bent to hold the extra charge, slightly shaken. In 19 steps F fell by 1.22 eV, E0 ended at −955.7797 eV, and the largest force ended at 0.079 eV/Å. The cell's moment is 18.00 μB, against 16.00 without the defect. The relaxation and the second sampling of k took 37 min of wall time on 16 CPU cores.

Its atoms are H 1, O 2 to 41, Cr 42 to 49, In 50 to 57 and Er 58 to 65. These are the relaxed atoms nearest to the defect, and any others that moved far, with the moments that VASP found in their spheres.

| Atom | From the defect (Å) | Offset x, y, z (Å) | Moved (Å) | Moment (μB) |
|---|---|---|---|---|
| H1 (the defect's) | 0.00 | 0.00 0.00 0.00 |  | 0.00 |
| O25 | 1.01 | 0.33 0.77 0.56 | 0.07 | 0.00 |
| O35 | 1.61 | −0.89 −0.44 −1.27 | 0.27 | 0.00 |
| Er65 | 2.27 | 0.35 1.34 −1.80 | 0.16 | 0.02 |
| O28 | 2.40 | 1.83 −0.31 −1.53 | 0.12 | −0.08 |
| O38 | 2.47 | −1.13 −1.87 1.15 | 0.05 | 0.00 |
| Cr42 | 2.60 | −1.13 1.98 1.24 | 0.08 | 2.66 |
| In51 | 2.76 | −2.59 −0.95 −0.17 | 0.02 | 0.02 |
| Er58 | 2.79 | 0.31 −0.80 2.65 | 0.10 | 0.02 |
| O40 | 2.81 | 1.83 −1.83 1.09 | 0.04 | 0.00 |
| O3 | 2.90 | −2.66 1.01 0.55 | 0.10 | −0.06 |
| Cr43 | 2.96 | 1.86 1.92 1.27 | 0.05 | 1.98 |
| Er63 | 3.02 | 0.34 −3.00 −0.10 | 0.02 | 0.00 |
| O12 | 3.11 | −0.99 0.90 2.80 | 0.10 | 0.00 |

VASP's levels round the last filled one were these, in eV.

```
 spin component 1
 k-point     1 :       0.2300    0.3120    0.2920
  band No.  band energies     occupation
    269       4.4381      1.00000
    270       4.6360      1.00000
    271       4.8037      1.00000
    272       4.8741      1.00000
    273       4.9407      1.00000
    274       5.0946      1.00000
    275       5.7891      0.00000
    276       5.9245      0.00000
    277       5.9855      0.00000
    278       6.0488      0.00000
    279       6.1150      0.00000
    280       6.1311      0.00000
 spin component 2
 k-point     1 :       0.2300    0.3120    0.2920
  band No.  band energies     occupation
    251       3.7089      1.00000
    252       3.7458      1.00000
    253       3.7734      1.00000
    254       3.8436      1.00000
    255       3.9440      1.00000
    256       4.0123      1.00000
    257       7.4259      0.00000
    258       7.5326      0.00000
    259       7.5729      0.00000
    260       7.6526      0.00000
    261       7.6902      0.00000
    262       7.7731      0.00000
```

The mean potential at the atoms differs from the perfect cell's so that −0.121 eV is added to each, and the perfect cell's highest filled level, 4.390 eV, is taken away. The shares are from VASP's projections on the atoms.

| Spin | Band | Level (eV) | Filling | Atoms spanned | Largest shares |
|---|---|---|---|---|---|
| up | 270 | 0.12 | 1.00 | 2.4 | Cr48 63%, O26 7%, Cr49 5% |
| up | 271 | 0.29 | 1.00 | 3.1 | Cr42 56%, O33 7%, Cr48 7% |
| up | 272 | 0.36 | 1.00 | 3 | Cr48 56%, O26 8%, Cr42 5% |
| up | 273 | 0.43 | 1.00 | 2.7 | Cr48 59%, O35 10%, O16 4% |
| up | 274 | 0.58 | 1.00 | 2.8 | Cr42 57%, O12 17%, O3 3% |
| up | 275 | 1.28 | 0.00 | 2.8 | Cr43 58%, O10 11%, Cr46 5% |
| down | 256 | −0.50 | 1.00 | 28.3 | O12 8%, O5 7%, O26 6% |
| down | 257 | 2.91 | 0.00 | 2.7 | Cr43 56%, Cr46 25%, O10 4% |

VASP's potentials at the atoms were these, in eV.

```
       1 -36.1028       2 -72.9907       3 -73.1700       4 -72.6747       5 -72.5614
       6 -72.5879       7 -73.1106       8 -72.9197       9 -72.7739      10 -73.2153
      11 -73.3267      12 -72.0239      13 -72.7557      14 -72.7532      15 -73.1161
      16 -73.1443      17 -73.0372      18 -72.8285      19 -72.9043      20 -72.7340
      21 -72.7416      22 -73.2089      23 -73.3614      24 -72.7804      25 -73.9114
      26 -72.4033      27 -72.9314      28 -73.0059      29 -72.6685      30 -72.8808
      31 -73.0224      32 -73.1274      33 -72.5685      34 -72.5819      35 -72.3249
      36 -73.2143      37 -73.1665      38 -72.7182      39 -72.8435      40 -72.8455
      41 -72.8816      42-155.2118      43-157.4664      44-157.2107      45-157.1302
      46-157.2417      47-157.0909      48-155.1443      49-157.1114      50-100.0929
      51 -99.8299      52-100.1276      53 -99.9630      54-100.0937      55 -99.9889
      56-100.0538      57 -99.8354      58 -35.0655      59 -35.4970      60 -35.4795
      61 -35.1872      62 -35.1972      63 -35.3994      64 -35.4414      65 -35.3175
```

Cr48, 3.4 Å away, lies 2.1 V from the far atoms' median, and its moment has gone from 1.95 to 2.66 μB, so it holds a carrier. So the alignment leaves out O34.

The point-charge model gives +0.128 eV for the images. Beyond 4.82 Å the 27 remaining far atoms' potentials differ from the model's by −0.072 V, with a scatter of 0.089 V. So E_corr = 0.128 − (−1)(−0.072) = +0.056 eV.

E_defect − E_perfect = −955.7797 − (−956.7696) = 0.990 eV.

With the second sampling of k the same atoms gave this.

```
   1 F= -.95582352E+03 E0= -.95582352E+03  d E =-.240690E-36  mag=    18.0000
```

There the difference is −955.8235 − (−956.8198) = 0.996 eV. The error bar is √(0.006² + 0.089² + 0.001²), which is rounded to 0.09 eV.

Against the pure elements, with E_F = 0, E_f = 0.990 + (0.056) − (−3.410) + (−1)(4.530) = −0.07 ± 0.09 eV. It becomes −0.07 − (−1.58) = 1.51 eV when Cr-rich and −0.07 − (−1.58) = 1.51 eV when Cr-poor.

##### Charge −1, another start, started in void 1, away from the host's anions

VASP printed this energy after each step of the relaxation, in eV, and then these last iterations.

```
   1 F= -.95172325E+03 E0= -.95172325E+03  d E =-.479807E-05  mag=    16.0033
   1 F= -.95189549E+03 E0= -.95189547E+03  d E =-.951895E+03  mag=    15.9960
   2 F= -.95202852E+03 E0= -.95202850E+03  d E =-.952029E+03  mag=    15.9971
   3 F= -.95208079E+03 E0= -.95208076E+03  d E =-.952081E+03  mag=    15.9991
   4 F= -.95214881E+03 E0= -.95214881E+03  d E =-.952149E+03  mag=    15.9989
   5 F= -.95153845E+03 E0= -.95153845E+03  d E =-.951538E+03  mag=    15.9999
   6 F= -.95218310E+03 E0= -.95218310E+03  d E =-.952183E+03  mag=    16.0000
   7 F= -.95219120E+03 E0= -.95219120E+03  d E =-.952191E+03  mag=    16.0002
   8 F= -.95219724E+03 E0= -.95219724E+03  d E =-.952197E+03  mag=    16.0005
   9 F= -.95219895E+03 E0= -.95219895E+03  d E =-.952199E+03  mag=    16.0003
  10 F= -.95219945E+03 E0= -.95219945E+03  d E =-.952199E+03  mag=    15.9999
  11 F= -.95219972E+03 E0= -.95219972E+03  d E =-.952200E+03  mag=    15.9998
   1 F= -.95220014E+03 E0= -.95220014E+03  d E =-.413494E-11  mag=    16.0000

       N       E                     dE             d eps       ncg     rms          rms(c)
...
DAV:   4    -0.952201459986E+03    0.16166E-01   -0.19090E-02  2032   0.111E+00    0.448E-01
DAV:   5    -0.952200045019E+03    0.14150E-02   -0.25876E-02  2240   0.799E-01    0.295E-01
DAV:   6    -0.952200414006E+03   -0.36899E-03   -0.64114E-03  2216   0.433E-01    0.239E-01
DAV:   7    -0.952200109698E+03    0.30431E-03   -0.85703E-04  1096   0.197E-01    0.171E-01
DAV:   8    -0.952200137752E+03   -0.28054E-04   -0.30837E-03  1576   0.199E-01    0.115E-01
DAV:   9    -0.952200141630E+03   -0.38781E-05   -0.26378E-04   768   0.152E-01
   1 F= -.95220014E+03 E0= -.95220014E+03  d E =-.413494E-11  mag=    16.0000

  free  energy   TOTEN  =      -952.20014163 eV
  energy  without entropy=     -952.20014163  energy(sigma->0) =     -952.20014163
```

It has 2 electrons more than the nominal charges would give. It started from the perfect crystal's positions, slightly shaken. In 13 steps F fell by 0.48 eV, E0 ended at −952.2001 eV, and the largest force ended at 0.038 eV/Å. The cell's moment is 16.00 μB, against 16.00 without the defect. The relaxation and the second sampling of k took 32 min of wall time on 16 CPU cores.

Its atoms are H 1, O 2 to 41, Cr 42 to 49, In 50 to 57 and Er 58 to 65. These are the relaxed atoms nearest to the defect, and any others that moved far, with the moments that VASP found in their spheres.

| Atom | From the defect (Å) | Offset x, y, z (Å) | Moved (Å) | Moment (μB) |
|---|---|---|---|---|
| H1 (the defect's) | 0.00 | 0.00 0.00 0.00 |  | −0.32 |
| O34 | 2.24 | 1.59 1.48 −0.54 | 0.03 | −0.07 |
| In50 | 2.26 | −0.02 1.27 −1.88 | 0.01 | 0.02 |
| O9 | 2.27 | −1.63 1.48 −0.55 | 0.03 | −0.06 |
| O21 | 2.28 | 1.46 −1.44 1.00 | 0.08 | −0.07 |
| O39 | 2.29 | −1.51 −1.42 0.97 | 0.07 | −0.06 |
| In57 | 2.34 | −0.03 −2.32 −0.29 | 0.03 | 0.03 |
| O31 | 2.37 | −0.04 −0.77 −2.24 | 0.11 | −0.04 |
| In56 | 2.42 | −0.02 −0.59 2.34 | 0.02 | 0.02 |
| O17 | 2.53 | −0.01 1.46 2.06 | 0.03 | −0.01 |
| Er60 | 2.96 | 2.93 −0.27 −0.27 | 0.05 | 0.01 |
| Er64 | 3.01 | −2.99 −0.26 −0.28 | 0.05 | 0.00 |
| Cr48 | 3.10 | 1.48 2.47 1.14 | 0.01 | 1.95 |
| Cr45 | 3.10 | −1.52 2.46 1.13 | 0.02 | 1.95 |
| Cr43 | 5.64 | 4.37 −1.74 −3.11 | 0.06 | 2.65 |

VASP's levels round the last filled one were these, in eV.

```
 spin component 1
 k-point     1 :       0.2300    0.3120    0.2920
  band No.  band energies     occupation
    268       4.3753      1.00000
    269       4.4042      1.00000
    270       4.4354      1.00000
    271       4.7184      1.00000
    272       5.0568      1.00000
    273       5.2045      1.00000
    274       5.7795      0.00000
    275       5.8443      0.00000
    276       5.9016      0.00000
    277       5.9623      0.00000
    278       5.9910      0.00000
    279       6.0821      0.00000
 spin component 2
 k-point     1 :       0.2300    0.3120    0.2920
  band No.  band energies     occupation
    252       3.7564      1.00000
    253       3.7930      1.00000
    254       3.8112      1.00000
    255       3.9525      1.00000
    256       4.0718      1.00000
    257       4.5293      1.00000
    258       7.3796      0.00000
    259       7.4026      0.00000
    260       7.4884      0.00000
    261       7.5471      0.00000
    262       7.6051      0.00000
    263       7.6758      0.00000
```

The mean potential at the atoms differs from the perfect cell's so that −0.082 eV is added to each, and the perfect cell's highest filled level, 4.390 eV, is taken away. The shares are from VASP's projections on the atoms.

| Spin | Band | Level (eV) | Filling | Atoms spanned | Largest shares |
|---|---|---|---|---|---|
| up | 271 | 0.25 | 1.00 | 2.1 | Cr43 68%, O25 9%, O23 3% |
| up | 272 | 0.58 | 1.00 | 2.4 | Cr43 64%, O25 7%, O24 5% |
| up | 273 | 0.73 | 1.00 | 2.4 | Cr43 62%, O10 17%, O24 3% |
| up | 274 | 1.31 | 0.00 | 7.4 | Cr45 27%, Cr48 18%, Cr49 12% |
| down | 257 | 0.06 | 1.00 | 8.4 | H1 27%, O34 11%, O39 10% |
| down | 258 | 2.91 | 0.00 | 3.6 | Cr45 41%, Cr48 32%, Cr49 6% |

An extra carrier sits on Cr43, 5.6 Å away, so this state is a polaron at a distance from the defect, and a nearer ion might bind it more strongly.

VASP's potentials at the atoms were these, in eV.

```
       1 -33.7793       2 -72.9401       3 -73.2620       4 -72.7469       5 -72.5128
       6 -72.5568       7 -73.2711       8 -73.1469       9 -72.8418      10 -71.9739
      11 -72.9224      12 -73.0787      13 -72.6950      14 -72.7354      15 -73.0996
      16 -73.3765      17 -73.1574      18 -72.8254      19 -72.7555      20 -72.8524
      21 -72.9116      22 -73.1349      23 -73.1209      24 -72.5512      25 -72.2649
      26 -72.5780      27 -73.2890      28 -73.1315      29 -72.7806      30 -73.1133
      31 -73.0736      32 -72.9137      33 -72.7432      34 -72.8457      35 -73.1287
      36 -73.3933      37 -73.1354      38 -72.8004      39 -72.8359      40 -72.8064
      41 -72.7770      42-157.1308      43-154.9770      44-157.2566      45-157.3095
      46-157.1043      47-157.2152      48-157.2748      49-157.2893      50-100.1561
      51-100.0187      52-100.0554      53 -99.7973      54-100.0689      55 -99.9327
      56-100.1333      57-100.0631      58 -35.0074      59 -35.4892      60 -35.5839
      61 -35.1411      62 -35.2026      63 -35.4813      64 -35.6076      65 -35.1071
```

Cr43, 5.6 Å away, lies 2.3 V from the far atoms' median, and its moment has gone from 1.95 to 2.65 μB, so it holds a carrier. So the alignment leaves out O10, O11, Cr43, O23 and O25.

The point-charge model gives +0.128 eV for the images. Beyond 4.82 Å the 19 remaining far atoms' potentials differ from the model's by −0.073 V, with a scatter of 0.065 V. So E_corr = 0.128 − (−1)(−0.073) = +0.055 eV.

E_defect − E_perfect = −952.2001 − (−956.7696) = 4.569 eV.

With the second sampling of k the same atoms gave this.

```
   1 F= -.95225349E+03 E0= -.95225349E+03  d E =-.933324E-22  mag=    16.0000
```

There the difference is −952.2535 − (−956.8198) = 4.566 eV. The error bar is √(0.003² + 0.065² + 0.000²), which is rounded to 0.07 eV.

Against the pure elements, with E_F = 0, E_f = 4.569 + (0.055) − (−3.410) + (−1)(4.530) = 3.50 ± 0.07 eV. It becomes 3.50 − (−1.58) = 5.09 eV when Cr-rich and 3.50 − (−1.58) = 5.09 eV when Cr-poor. The first start shown for this charge has a formation energy lower by 3.579 eV, and that one counts.

##### Its transition levels

Its lowest states cross where E_F = (−0.97 − (−1.64))/1 = 0.67 eV, from +1 to 0 and E_F = (−0.07 − (−0.97))/1 = 0.90 eV, from 0 to −1.

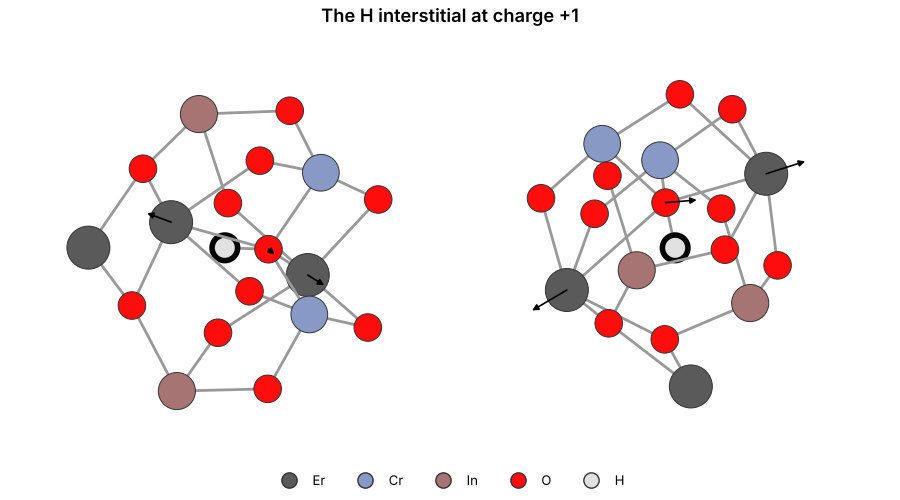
The relaxed atoms within 3.4 Å of the H interstitial at charge +1, in two views. The defect's own atom has a thick black ring. An arrow starts at an atom's new place and shows the move that brought it there, 6 times enlarged, where that is over 0.1 Å.

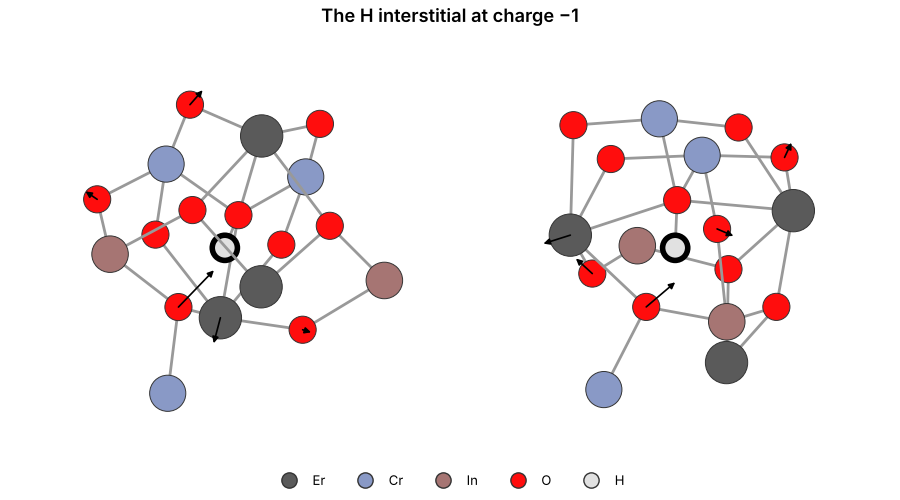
The relaxed atoms within 3.5 Å of the H interstitial at charge −1, in two views. The defect's own atom has a thick black ring. An arrow starts at an atom's new place and shows the move that brought it there, 4 times enlarged, where that is over 0.1 Å.

### All the dopants' energies

| Dopant | Charge | Cr-rich (eV) | Cr-poor (eV) | Error bar (eV) |
|---|---|---|---|---|
| Zn-on-In substitute | +1 | 0.44 | 0.44 | 0.07 |
| Zn-on-In substitute | 0 | 0.52 | 0.52 | 0.01 |
| Zn-on-In substitute | −1 | 0.84 | 0.84 | 0.07 |
| Cd-on-Er substitute | +1 | 0.22 | 0.41 | 0.08 |
| Cd-on-Er substitute | 0 | 0.18 | 0.38 | 0.01 |
| Cd-on-Er substitute | −1 | 0.36 | 0.56 | 0.05 |
| N-on-O substitute | +1 | 4.11 | 4.11 | 0.07 |
| N-on-O substitute | 0 | 4.20 | 4.20 | 0.01 |
| N-on-O substitute | −1 | 5.09 | 5.09 | 0.05 |
| F-on-O substitute | +1 | −0.03 | 0.03 | 0.05 |
| F-on-O substitute | 0 | 0.45 | 0.52 | 0.01 |
| F-on-O substitute | −1 | 1.42 | 1.49 | 0.06 |
| Zr-on-Er substitute | +1 | −0.12 | 0.07 | 0.03 |
| Zr-on-Er substitute | 0 | 0.51 | 0.71 | 0.01 |
| Zr-on-Er substitute | −1 | 1.45 | 1.65 | 0.08 |
| Nb-on-Cr substitute | +1 | 0.04 | −0.15 | 0.05 |
| Nb-on-Cr substitute | 0 | 0.79 | 0.60 | 0.01 |
| Nb-on-Cr substitute | −1 | 1.71 | 1.52 | 0.09 |
| H interstitial | +1 | −0.06 | −0.06 | 0.02 |
| H interstitial | 0 | 0.61 | 0.61 | 0.01 |
| H interstitial | −1 | 1.51 | 1.51 | 0.09 |

These are for a Fermi level at the valence band's top. A value that stays negative at the crystal's own Fermi level means that the dopant would alloy with it, or form a compound that wasn't counted.

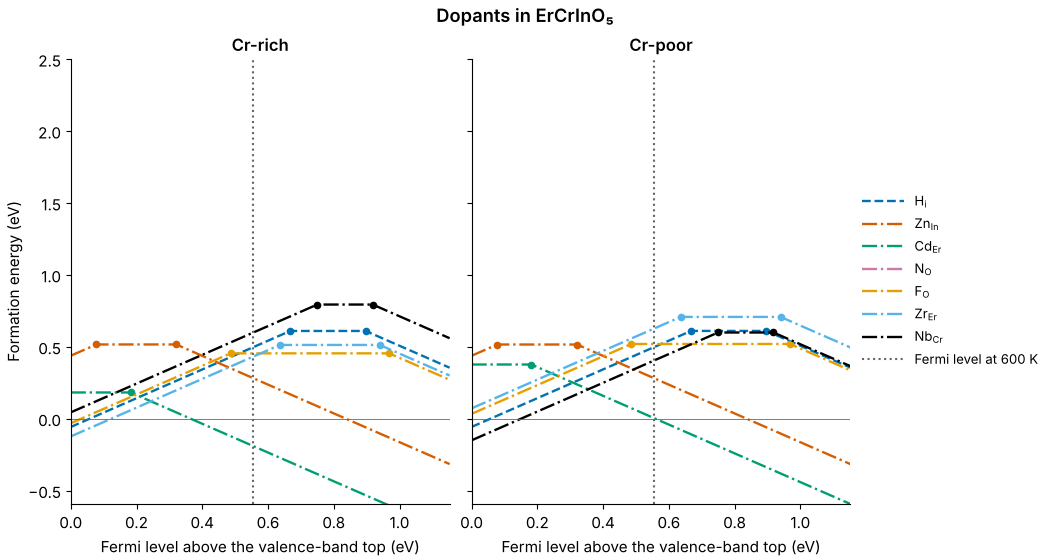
Each dopant's formation energy against the Fermi level, in the lowest of the charge states that gave an energy, under Cr-rich and Cr-poor conditions. A line's slope is the charge, and a dot is a transition level. Each dopant is as rich as its element and the binaries that were calculated allow, and its subscript is the site that it takes, or i between the sites. The dotted line is the Fermi level at which the undoped crystal is neutral at 600 K. Lines above 2.5 eV or below −0.6 eV are cut off.

| Dopant | Transition levels (eV above the valence band's top) |
|---|---|
| Zn-on-In substitute | (+1/0) at 0.08 ± 0.07; (0/−1) at 0.32 ± 0.07 |
| Cd-on-Er substitute | (0/−1) at 0.18 ± 0.05 |
| N-on-O substitute | (+1/0) at 0.09 ± 0.06; (0/−1) at 0.89 ± 0.05 |
| F-on-O substitute | (+1/0) at 0.49 ± 0.05; (0/−1) at 0.97 ± 0.06; at 0 the electron is mainly on a host Cr |
| Zr-on-Er substitute | (+1/0) at 0.64 ± 0.03; (0/−1) at 0.94 ± 0.08; at 0 the electron is mainly on a host Cr |
| Nb-on-Cr substitute | (+1/0) at 0.75 ± 0.04; (0/−1) at 0.92 ± 0.09; at 0 an electron is mainly on a host Cr |
| H interstitial | (+1/0) at 0.67 ± 0.02; (0/−1) at 0.90 ± 0.09; at 0 the electron is mainly on a host Cr |

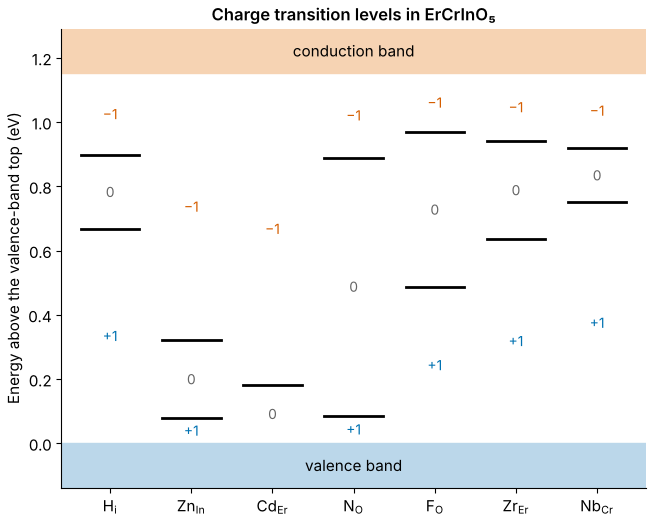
Each dopant's transition levels in the gap, as black bars, with the charge that it takes for a Fermi level between them. Only some charges were tried, so a level can be missing, most of all for a dear defect. One without a bar keeps one of those charges across the gap, and a range too narrow for a label has none.

### What doping would give

For each dopant the neutrality of the crystal was solved again, with 1.0×10¹⁸ of its atoms per cm³ put in whether or not they would dissolve. The native defects reach equilibrium with them at 600 K, and all are then frozen and cooled to 300 K. Where native defects are cheap they take up a dopant's charge, and the carriers stay near the undoped crystal's, which has 5.2×10¹¹ holes and 1.1×10¹⁰ electrons per cm³ when Cr-rich and 5.2×10¹¹ holes and 1.1×10¹⁰ electrons per cm³ when Cr-poor.

| Dopant | Condition | Fermi level at 600 K (eV) | Commonest native defect (cm⁻³) | Fermi level at 300 K (eV) | Free holes (cm⁻³) | Free electrons (cm⁻³) | Self-trapped carriers (cm⁻³) | The sought free carrier, middle 68% of 150 draws from the error bars |
|---|---|---|---|---|---|---|---|---|
| Zn-on-In substitute | Cr-rich | 0.55 | In-on-Er antisite, 4.7×10²¹ | 0.45 | 3.6×10¹³ | 1.5×10⁸ | not calculated | holes, 4.9×10¹² to 2.8×10¹⁴ |
| Zn-on-In substitute | Cr-poor | 0.54 | In-on-Er antisite, 8.8×10²⁰ | 0.40 | 2.5×10¹⁴ | 2.2×10⁷ | not calculated | holes, 3.3×10¹³ to 1.5×10¹⁵ |
| Cd-on-Er substitute | Cr-rich | 0.55 | In-on-Er antisite, 4.7×10²¹ | 0.45 | 3.7×10¹³ | 1.5×10⁸ | not calculated | holes, 5.0×10¹² to 2.9×10¹⁴ |
| Cd-on-Er substitute | Cr-poor | 0.54 | In-on-Er antisite, 8.8×10²⁰ | 0.40 | 2.6×10¹⁴ | 2.1×10⁷ | not calculated | holes, 3.5×10¹³ to 2.1×10¹⁵ |
| N-on-O substitute | Cr-rich | 0.56 | In-on-Er antisite, 4.7×10²¹ | 0.56 | 5.2×10¹¹ | 1.1×10¹⁰ | not calculated | holes, 9.9×10¹⁰ to 4.0×10¹² |
| N-on-O substitute | Cr-poor | 0.56 | In-on-Er antisite, 8.8×10²⁰ | 0.56 | 5.2×10¹¹ | 1.1×10¹⁰ | not calculated | holes, 9.9×10¹⁰ to 4.0×10¹² |
| F-on-O substitute | Cr-rich | 0.56 | In-on-Er antisite, 4.7×10²¹ | 0.58 | 2.2×10¹¹ | 2.5×10¹⁰ | not calculated | electrons, 5.4×10⁹ to 2.0×10¹¹ |
| F-on-O substitute | Cr-poor | 0.56 | In-on-Er antisite, 8.8×10²⁰ | 0.60 | 9.1×10¹⁰ | 6.1×10¹⁰ | not calculated | electrons, 1.4×10¹⁰ to 4.4×10¹¹ |
| Zr-on-Er substitute | Cr-rich | 0.56 | In-on-Er antisite, 4.7×10²¹ | 0.64 | 1.8×10¹⁰ | 3.2×10¹¹ | not calculated | electrons, 2.3×10¹⁰ to 1.7×10¹² |
| Zr-on-Er substitute | Cr-poor | 0.57 | In-on-Er antisite, 8.8×10²⁰ | 0.67 | 5.6×10⁹ | 9.9×10¹¹ | not calculated | electrons, 1.1×10¹¹ to 4.8×10¹² |
| Nb-on-Cr substitute | Cr-rich | 0.56 | In-on-Er antisite, 4.7×10²¹ | 0.67 | 7.6×10⁹ | 7.2×10¹¹ | not calculated | electrons, 3.0×10¹⁰ to 6.7×10¹² |
| Nb-on-Cr substitute | Cr-poor | 0.58 | In-on-Er antisite, 8.8×10²⁰ | 0.71 | 1.3×10⁹ | 4.3×10¹² | not calculated | electrons, 2.1×10¹¹ to 2.8×10¹³ |
| H interstitial | Cr-rich | 0.56 | In-on-Er antisite, 4.7×10²¹ | 0.65 | 1.2×10¹⁰ | 4.7×10¹¹ | not calculated | electrons, 2.8×10¹⁰ to 2.5×10¹² |
| H interstitial | Cr-poor | 0.57 | In-on-Er antisite, 8.8×10²⁰ | 0.69 | 3.3×10⁹ | 1.7×10¹² | not calculated | electrons, 1.4×10¹¹ to 6.9×10¹² |

### Limits

Each dopant was tried on one site, from one start for each charge, and all of hydrogen's charges started from its neutral structure, and −1 was also started in the void furthest from the anions, where it may have bonded to a cation. One that would rather sit elsewhere, or pair with a native defect, could compensate itself, and that wasn't tested. The error bars leave out the cell's size and the functional.

